# Simulated properties of K3AgSe2O6, polymorph F2 (part 2 of 2)

The nominal charges in K3AgSe2O6 are K +1, Ag +1, Se +4 and O -2. A structure search gave the polymorphs and their orderings their names. “The learned potential” is the interatomic potential of that search. PET-MAD and PET-OMat are open learned potentials, and are named wherever they're used. Our DFT code, like VASP, is a plane-wave DFT code. These logs supplement a report on the compound, whose other calculations supply the inputs that aren't derived here.

F2-1, one ordering of polymorph F2, as relaxed in r²SCAN+rVV10 with no U, in fractional coordinates:
P1; a 5.783, b 7.080, c 15.495, α 88.5, β 81.8, γ 84.7
K 0.001 0.862 0.000
K 0.474 0.560 0.104
K 0.045 0.338 0.020
K 0.335 0.342 0.332
K 0.196 0.123 0.560
K 0.669 0.820 0.664
K 0.103 0.489 0.787
K 0.625 0.344 0.644
K 0.567 0.193 0.876
Ag 0.885 0.194 0.231
Ag 0.334 0.842 0.332
Ag 0.786 0.487 0.433
Se 0.893 0.703 0.236
Se 0.469 0.046 0.134
Se 0.201 0.637 0.530
Se 0.777 0.979 0.428
Se 0.555 0.672 0.882
Se 0.115 0.010 0.782
O 0.752 0.522 0.291
O 0.178 0.657 0.258
O 0.917 0.633 0.133
O 0.281 0.239 0.165
O 0.731 0.147 0.110
O 0.411 0.996 0.034
O 0.260 0.686 0.630
O 0.390 0.444 0.499
O 0.940 0.535 0.554
O 0.752 0.049 0.531
O 0.920 0.159 0.373
O 0.492 0.026 0.406
O 0.324 0.565 0.936
O 0.776 0.589 0.937
O 0.613 0.546 0.788
O 0.057 0.136 0.876
O 0.346 0.117 0.728
O 0.894 0.093 0.727
K has 6 to 8 O at 2.58–3.36 Å (uncounted ones from 3.43); Ag has 2 or 4 O at 2.11–2.54 Å; Se has 3 O at 1.67–1.73 Å.
By those neighbours, the K polyhedra share corners, edges and faces with one another and form a three-dimensional network; the Ag polyhedra share edges with one another and form isolated groups; no two Se share an anion. All the bonds between cations and anions together form a three-dimensional network.

A calculation below may use another cell or other axes, or relax the structure again.

## NMR shieldings of K3AgSe2O6, polymorph F2

A magnetic field drives currents in the electrons, whose own field at a nucleus is −σB. The shielding tensor σ has principal values σ₁₁ ≤ σ₂₂ ≤ σ₃₃. Their mean is the isotropic shielding, which places a line under fast spinning. The span σ₃₃ − σ₁₁ and the skew, 3(mean − σ₂₂)/span, give the shape of a powder's line at rest. A spectrum shows shifts and not shieldings, δ = σ(reference) − σ, so each reference here is calculated too.

VASP finds the currents by linear response with gauge-including projectors (GIPAW), at a cutoff of 600 eV and with scalar relativity. It has that response neither for hybrids nor with the kinetic-energy density, so the functional is r²SCAN-L, the form of r²SCAN that takes the density's Laplacian in its place, on the structures as r²SCAN+rVV10 relaxed them. Its gaps are too narrow, which tends to stretch the differences between sites. The k-meshes are moved off Γ, which makes them converge faster, and each crystal is run on two. Their difference is the error bar, which leaves out the functional's error, vibrations and spin–orbit coupling. That last omission matters at and beside Se.

VASP lists each atom's tensor without and with the field of the sample's own magnetisation. The first is used here, and that field is added for a sphere from the valence electrons' susceptibility, since spherical cores add nothing to another nucleus's isotropic shielding. VASP has two approximations to that susceptibility, and this is the one called vGv, whereas its own second column takes pGv. The tensors are then averaged over the crystal's symmetry, of which VASP may use only a part.

Ordering of polymorph F2: F2-1, P1, 36 atoms, standing for orderings with 100% of the polymorph's weight at 300 K. Taken as metals: Ag2Se. Within 0.1 Å F2-1 has the symmetry P-1, so small splittings between sites which that makes alike may be left over from the relaxation.

For reference, K2SeO4 and Ag2Se are relaxed in the same way and put through the same calculation. They made up the lowest mixture of competing phases at 0 K in the learned potential of the structure search. DFT may favour another mixture, so a sample that split could hold other phases, with other spectra.

### K3AgSe2O6, polymorph F2, ordering F2-1

Within 0.02 Å its space group is P1, and its cell of 36 atoms has these vectors in Å, which fix x, y and z: a₁ = (5.7834, 0.0000, 0.0000); a₂ = (0.6585, 7.0496, 0.0000); a₃ = (2.2186, 0.2026, 15.3341). Each atom's number in VASP's tables for this cell (a supercell has its own), its site and its fractional coordinates are:

```
  1 O1    0.75155 0.52224 0.29084
  2 O2    0.17819 0.65716 0.25758
  3 O3    0.91742 0.63309 0.13302
  4 O4    0.28067 0.23867 0.16513
  5 O5    0.73068 0.14676 0.10995
  6 O6    0.41051 0.99623 0.03367
  7 O7    0.25988 0.68558 0.63044
  8 O8    0.38983 0.44407 0.49866
  9 O9    0.93985 0.53512 0.55409
 10 O10   0.75235 0.04946 0.53097
 11 O11   0.91977 0.15897 0.37312
 12 O12   0.49193 0.02609 0.40626
 13 O13   0.32405 0.56514 0.93630
 14 O14   0.77607 0.58908 0.93722
 15 O15   0.61341 0.54598 0.78786
 16 O16   0.05665 0.13616 0.87608
 17 O17   0.34602 0.11687 0.72763
 18 O18   0.89394 0.09301 0.72673
 19 K1    0.00069 0.86184 0.99950
 20 K2    0.47376 0.55994 0.10365
 21 K3    0.04493 0.33801 0.01998
 22 K4    0.33527 0.34171 0.33189
 23 K5    0.19611 0.12295 0.56016
 24 K6    0.66937 0.82041 0.66447
 25 K7    0.10310 0.48863 0.78749
 26 K8    0.62495 0.34429 0.64405
 27 K9    0.56688 0.19342 0.87650
 28 Se1   0.89281 0.70318 0.23649
 29 Se2   0.46894 0.04566 0.13377
 30 Se3   0.20127 0.63671 0.53031
 31 Se4   0.77697 0.97891 0.42756
 32 Se5   0.55452 0.67159 0.88217
 33 Se6   0.11549 0.01048 0.78178
 34 Ag1   0.88453 0.19442 0.23080
 35 Ag2   0.33446 0.84218 0.33185
 36 Ag3   0.78631 0.48710 0.43322
```

| Site | Atoms in the cell | Neighbours (within 1.2 times either atom's nearest, as they are or scaled by covalent radii, with no atom but hydrogen between; a cation among anions lists only those) |
| --- | --- | --- |
| O1 | 1 | 1 Se at 1.72 Å; 2 Ag at 2.25–2.53 Å; 1 K at 2.82 Å |
| O2 | 1 | 1 Se at 1.73 Å; 1 Ag at 2.11 Å; 2 K at 2.63–2.79 Å |
| O3 | 1 | 1 Se at 1.67 Å; 3 K at 2.61–2.77 Å; 1 K at 3.18 Å |
| O4 | 1 | 1 Se at 1.70 Å; 1 Ag at 2.41 Å; 3 K at 2.72–2.83 Å |
| O5 | 1 | 1 Se at 1.72 Å; 1 Ag at 2.23 Å; 3 K at 2.59–3.16 Å |
| O6 | 1 | 1 Se at 1.69 Å; 4 K at 2.76–3.25 Å |
| O7 | 1 | 1 Se at 1.69 Å; 4 K at 2.76–3.26 Å |
| O8 | 1 | 1 Se at 1.70 Å; 1 Ag at 2.41 Å; 3 K at 2.72–2.84 Å |
| O9 | 1 | 1 Se at 1.72 Å; 1 Ag at 2.23 Å; 3 K at 2.59–3.15 Å |
| O10 | 1 | 1 Se at 1.67 Å; 3 K at 2.61–2.77 Å; 1 K at 3.18 Å |
| O11 | 1 | 1 Se at 1.72 Å; 2 Ag at 2.25–2.54 Å; 1 K at 2.82 Å |
| O12 | 1 | 1 Se at 1.73 Å; 1 Ag at 2.11 Å; 2 K at 2.63–2.79 Å |
| O13 | 1 | 1 Se at 1.70 Å; 5 K at 2.58–2.97 Å |
| O14 | 1 | 1 Se at 1.69 Å; 4 K at 2.68–2.92 Å; 1 K at 3.36 Å |
| O15 | 1 | 1 Se at 1.71 Å; 5 K at 2.67–3.02 Å |
| O16 | 1 | 1 Se at 1.71 Å; 5 K at 2.67–3.02 Å |
| O17 | 1 | 1 Se at 1.70 Å; 5 K at 2.58–2.97 Å |
| O18 | 1 | 1 Se at 1.69 Å; 4 K at 2.68–2.92 Å; 1 K at 3.36 Å |
| K1 | 1 | 6 O at 2.61–2.88 Å |
| K2 | 1 | 8 O at 2.72–3.25 Å |
| K3 | 1 | 7 O at 2.58–3.09 Å |
| K4 | 1 | 6 O at 2.63–2.82 Å |
| K5 | 1 | 8 O at 2.72–3.26 Å |
| K6 | 1 | 6 O at 2.61–2.88 Å |
| K7 | 1 | 8 O at 2.82–3.36 Å |
| K8 | 1 | 7 O at 2.58–3.08 Å |
| K9 | 1 | 8 O at 2.82–3.36 Å |
| Se1 | 1 | 3 O at 1.67–1.73 Å |
| Se2 | 1 | 3 O at 1.69–1.72 Å |
| Se3 | 1 | 3 O at 1.69–1.72 Å |
| Se4 | 1 | 3 O at 1.67–1.73 Å |
| Se5 | 1 | 3 O at 1.69–1.71 Å |
| Se6 | 1 | 3 O at 1.69–1.71 Å |
| Ag1 | 1 | 4 O at 2.23–2.53 Å |
| Ag2 | 1 | 2 O at 2.11 Å |
| Ag3 | 1 | 4 O at 2.23–2.54 Å |

The main mesh makes the crystal repeat after at least 15.5 Å, with 9 k-points. On it r²SCAN-L's least direct gap is 3.35 eV. VASP's susceptibility, in 10⁻⁶ cm³ per mole of cells, and its tensors, in ppm, are:

```
Approximate magnetic susceptibility, vGv (10^-6 cm^3/mole)
     1       -330.041575         -1.093489          1.768480
     2         -1.010403       -322.540132          0.710943
     3          2.046675          0.857452       -325.910958

CSA tensor (J. Mason, Solid State Nucl. Magn. Reson. 2, 285 (1993))
  for chemical shielding  (including the isotropic core contribution)
  BDIR labels direction of applied magnetic field (i.e. B0)
  For BDIR==1, B0 along x-axis, etc.
  Induced field listed along cartesian directions for each BDIR
 ------------------------------------------------------------------------------------------
                 EXCLUDING G=0 CONTRIBUTION              INCLUDING G=0 CONTRIBUTION
 ------------------------------------------------------------------------------------------
  ion  BDIR            X           Y           Z                X           Y           Z
          (   iso_shield        span        skew ) (   iso_shield        span        skew )
 ------------------------------------------------------------------------------------------
    1     1      33.5496     46.0671      5.0406          42.4001     46.0209      5.0532
          2      77.5619     90.9298    -61.8032          77.4860     99.7332    -61.8341
          3      -2.3418    -56.5168    -37.0818          -2.3738    -56.6488    -28.2423
          (      29.1325    211.3372      0.2685 ) (      37.9637    211.3527      0.2676 )
    2     1     124.7563    -65.4587    -15.1087         133.6069    -65.5049    -15.0961
          2    -133.9556     -6.6997    -79.4292        -134.0316      2.1037    -79.4600
          3     -46.0467    -67.2660      8.8499         -46.0786    -67.3979     17.6894
          (      42.3022    291.0392     -0.1844 ) (      51.1333    291.2179     -0.1848 )
    3     1     -10.6266     22.3325    -28.6952          -1.7761     22.2863    -28.6826
          2      31.5289     -6.8101     46.8528          31.4529      1.9934     46.8219
          3     -17.6086     46.2100    -12.1602         -17.6406     46.0781     -3.3208
          (      -9.8656    112.9072     -0.4822 ) (      -1.0345    112.7146     -0.4834 )
    4     1      12.6411     -8.7734     32.6016          21.4916     -8.8195     32.6142
          2     -27.2466     81.8496     39.7658         -27.3225     90.6530     39.7349
          3      47.6392     12.8707    -77.4981          47.6073     12.7387    -68.6587
          (       5.6642    186.2141     -0.3441 ) (      14.4953    186.1583     -0.3440 )
    5     1      63.5554     61.4913    -75.2942          72.4059     61.4451    -75.2816
          2      98.9909     53.3939     -6.7820          98.9150     62.1973     -6.8129
          3    -109.6187     11.1972      9.7068        -109.6506     11.0652     18.5463
          (      42.2187    251.3497      0.0553 ) (      51.0498    251.2778      0.0562 )
    6     1       8.7024      9.3014     14.3849          17.5530      9.2552     14.3974
          2      -1.9641   -121.5612    -42.0340          -2.0401   -112.7578    -42.0648
          3       8.5986     -7.9538     56.1185           8.5666     -8.0858     64.9580
          (     -18.9134    187.0171     -0.4104 ) (     -10.0823    187.0896     -0.4105 )
    7     1       8.8897      9.5872     14.3447          17.7402      9.5410     14.3573
          2      -1.9194   -121.5123    -42.7764          -1.9954   -112.7089    -42.8072
          3       8.4610     -8.6027     55.9136           8.4291     -8.7347     64.7531
          (     -18.9030    187.1264     -0.4139 ) (     -10.0719    187.1999     -0.4140 )
    8     1      12.9142     -8.8999     32.6343          21.7647     -8.9460     32.6469
          2     -27.3521     82.0390     40.3952         -27.4281     90.8424     40.3643
          3      47.7013     13.4150    -77.1410          47.6694     13.2831    -68.3015
          (       5.9374    186.4671     -0.3448 ) (      14.7685    186.4104     -0.3447 )
    9     1      63.0944     61.7989    -75.0331          71.9449     61.7527    -75.0205
          2      99.2490     53.2942     -6.7610          99.1731     62.0977     -6.7919
          3    -109.3475     11.1032     10.1025        -109.3794     10.9712     18.9420
          (      42.1637    251.1296      0.0557 ) (      50.9949    251.0573      0.0566 )
   10     1     -10.6431     22.0209    -28.4344          -1.7926     21.9747    -28.4218
          2      31.3780     -6.5949     47.0508          31.3021      2.2085     47.0200
          3     -17.5209     46.5674    -12.6154         -17.5529     46.4354     -3.7760
          (      -9.9511    113.1708     -0.4736 ) (      -1.1200    112.9782     -0.4748 )
   11     1      33.6309     46.3411      4.2241          42.4814     46.2949      4.2367
          2      78.0785     90.0059    -61.6783          78.0025     98.8093    -61.7092
          3      -2.9781    -56.5407    -37.4647          -3.0100    -56.6727    -28.6252
          (      28.7240    211.3100      0.2751 ) (      37.5552    211.3259      0.2742 )
   12     1     124.1374    -66.1661    -15.2330         132.9879    -66.2123    -15.2204
          2    -134.7731     -6.1382    -79.4900        -134.8490      2.6652    -79.5208
          3     -46.1570    -67.3756      8.8246         -46.1889    -67.5076     17.6640
          (      42.2746    291.6952     -0.1837 ) (      51.1057    291.8742     -0.1841 )
   13     1      -1.4892     58.0778     13.1500           7.3613     58.0316     13.1626
          2      70.6239    -16.6752    -43.5472          70.5479     -7.8718    -43.5781
          3      -0.7276    -36.1149      9.3804          -0.7595    -36.2469     18.2198
          (      -2.9280    151.9524     -0.2928 ) (       5.9031    151.9406     -0.2928 )
   14     1       4.0340    -49.2740    -13.6104          12.8845    -49.3202    -13.5978
          2     -50.9897    -33.0893    -44.7880         -51.0657    -24.2859    -44.8188
          3     -12.5441    -37.0198      6.4127         -12.5761    -37.1518     15.2521
          (      -7.5475    131.9015     -0.5864 ) (       1.2836    132.1012     -0.5861 )
   15     1      31.2907      8.2379     -9.6735          40.1413      8.1917     -9.6610
          2      10.0776    -10.6718     69.1679          10.0016     -1.8684     69.1371
          3       1.2417     57.3644    -28.2346           1.2097     57.2324    -19.3952
          (      -2.5386    129.7267     -0.7704 ) (       6.2926    129.5354     -0.7724 )
   16     1      31.1762      8.2024     -9.6796          40.0267      8.1562     -9.6670
          2      10.0344    -10.8114     69.1579           9.9584     -2.0080     69.1270
          3       1.2329     57.3289    -28.3445           1.2009     57.1969    -19.5050
          (      -2.6599    129.6576     -0.7713 ) (       6.1712    129.4663     -0.7733 )
   17     1      -1.4793     58.0685     13.0205           7.3712     58.0223     13.0331
          2      70.6228    -16.9184    -43.5307          70.5468     -8.1149    -43.5616
          3      -0.8512    -36.1135      9.3233          -0.8831    -36.2455     18.1627
          (      -3.0248    151.9651     -0.2917 ) (       5.8063    151.9535     -0.2917 )
   18     1       3.9989    -49.2116    -13.5784          12.8494    -49.2578    -13.5658
          2     -50.9450    -33.2586    -44.6513         -51.0210    -24.4552    -44.6822
          3     -12.4878    -36.9416      6.4193         -12.5197    -37.0736     15.2588
          (      -7.6135    131.7241     -0.5874 ) (       1.2177    131.9238     -0.5871 )
   19     1    1147.1518      9.5298     -6.5558        1156.0023      9.4836     -6.5433
          2      11.9388   1174.6957    -13.3459          11.8629   1183.4991    -13.3768
          3      -3.5815    -17.1036   1167.4332          -3.6134    -17.2356   1176.2727
          (    1163.0935     46.4024      0.4615 ) (    1171.9247     46.3896      0.4675 )
   20     1    1182.9335      3.9599    -14.1747        1191.7840      3.9137    -14.1621
          2       7.9359   1166.9647     -4.6408           7.8599   1175.7681     -4.6717
          3     -11.4353     -4.2424   1175.3366         -11.4672     -4.3743   1184.1761
          (    1175.0783     29.5303      0.9448 ) (    1183.9094     29.5872      0.9414 )
   21     1    1161.9843     -3.1808     -1.2364        1170.8348     -3.2270     -1.2239
          2      -1.2309   1175.6231    -10.6220          -1.3068   1184.4265    -10.6529
          3      -1.3200    -10.8019   1182.1237          -1.3520    -10.9338   1190.9632
          (    1173.2437     29.0525      0.4751 ) (    1182.0748     29.1590      0.4777 )
   22     1    1158.0977    -13.0069      4.5062        1166.9482    -13.0531      4.5188
          2     -15.8244   1166.6294    -18.6336         -15.9003   1175.4328    -18.6644
          3       6.6222    -25.9311   1138.3372           6.5903    -26.0631   1147.1767
          (    1154.3548     61.0720      0.2080 ) (    1163.1859     61.2308      0.2077 )
   23     1    1183.1203      3.8719    -14.1885        1191.9708      3.8257    -14.1759
          2       7.8460   1167.2939     -4.7546           7.7701   1176.0973     -4.7855
          3     -11.4946     -4.3590   1175.2746         -11.5265     -4.4909   1184.1141
          (    1175.2296     29.4119      0.9594 ) (    1184.0608     29.5182      0.9494 )
   24     1    1147.1718      9.5838     -6.4997        1156.0224      9.5376     -6.4872
          2      12.0146   1174.6977    -13.3382          11.9387   1183.5011    -13.3691
          3      -3.5518    -17.0658   1167.2592          -3.5838    -17.1978   1176.0987
          (    1163.0429     46.3623      0.4628 ) (    1171.8741     46.3490      0.4688 )
   25     1    1167.4462     -3.7533     -8.3773        1176.2968     -3.7994     -8.3648
          2       3.1398   1180.7002     -8.9602           3.0638   1189.5036     -8.9910
          3     -10.3027     -5.8537   1171.0110         -10.3346     -5.9857   1179.8505
          (    1173.0525     27.3571     -0.1849 ) (    1181.8836     27.4359     -0.1852 )
   26     1    1161.8919     -3.2940     -1.3273        1170.7425     -3.3402     -1.3147
          2      -1.3221   1175.6381    -10.5002          -1.3981   1184.4415    -10.5311
          3      -1.3388    -10.6904   1182.0859          -1.3708    -10.8224   1190.9254
          (    1173.2053     29.0659      0.4546 ) (    1182.0365     29.1729      0.4571 )
   27     1    1167.5679     -3.7831     -8.3562        1176.4185     -3.8292     -8.3436
          2       3.1077   1180.8493     -8.9204           3.0317   1189.6527     -8.9513
          3     -10.2915     -5.7834   1171.0443         -10.3234     -5.9154   1179.8838
          (    1173.1538     27.2960     -0.1910 ) (    1181.9850     27.3744     -0.1913 )
   28     1     363.0819    -28.9982     -4.8268         371.9325    -29.0444     -4.8143
          2      -0.5486    349.4062     28.8640          -0.6246    358.2096     28.8331
          3       7.1827     21.3314    370.5060           7.1508     21.1994    379.3455
          (     360.9980     61.5516     -0.2317 ) (     369.8292     61.4840     -0.2334 )
   29     1     377.8049    -33.6167     42.0014         386.6554    -33.6629     42.0139
          2     -46.6672    341.7992    -11.5289         -46.7431    350.6026    -11.5597
          3      32.4066      5.2256    386.9104          32.3747      5.0936    395.7499
          (     368.8381    119.4005      0.0935 ) (     377.6693    119.4939      0.0943 )
   30     1     377.7122    -33.9718     41.9757         386.5628    -34.0180     41.9883
          2     -46.5790    341.5587    -12.1572         -46.6550    350.3621    -12.1881
          3      32.2153      4.9980    386.8831          32.1833      4.8660    395.7226
          (     368.7180    119.5596      0.0988 ) (     377.5491    119.6543      0.0996 )
   31     1     362.7979    -29.2707     -4.6731         371.6484    -29.3169     -4.6606
          2      -0.3603    349.5350     29.5272          -0.4363    358.3384     29.4963
          3       7.5633     21.1206    369.9365           7.5313     20.9886    378.7760
          (     360.7565     61.7216     -0.2360 ) (     369.5876     61.6524     -0.2378 )
   32     1     413.2592    -20.3476      0.7957         422.1098    -20.3938      0.8083
          2     -29.2741    383.2662     24.7390         -29.3501    392.0696     24.7082
          3       2.1104      2.5965    392.4768           2.0784      2.4645    401.3163
          (     396.3341     64.4981     -0.0399 ) (     405.1652     64.5448     -0.0375 )
   33     1     412.9338    -20.3563      0.7707         421.7844    -20.4025      0.7832
          2     -29.2794    382.8377     24.7384         -29.3554    391.6411     24.7075
          3       2.0528      2.5872    392.0334           2.0208      2.4553    400.8729
          (     395.9350     64.5592     -0.0371 ) (     404.7661     64.6059     -0.0348 )
   34     1    3164.8356     98.8317    241.9915        3173.6862     98.7855    242.0041
          2      70.0838   3009.4183     64.1866          70.0079   3018.2217     64.1557
          3     221.8378     57.1267   3705.2996         221.8059     56.9947   3714.1391
          (    3293.1845    831.1263      0.6632 ) (    3302.0157    831.0848      0.6633 )
   35     1    3317.6815    576.8714    481.7474        3326.5320    576.8252    481.7600
          2     589.8851   3238.8107    477.2050         589.8092   3247.6141    477.1741
          3     490.7045    503.4830   3248.5600         490.6726    503.3510   3257.3995
          (    3268.3507   1622.1511      0.8574 ) (    3277.1819   1621.9839      0.8574 )
   36     1    3167.0757     99.9754    241.0742        3175.9262     99.9292    241.0868
          2      71.5517   3010.7201     65.1427          71.4758   3019.5235     65.1119
          3     220.9421     57.8590   3707.2067         220.9102     57.7270   3716.0462
          (    3295.0008    832.1384      0.6574 ) (    3303.8319    832.0964      0.6574 )
```

The susceptibility's mean is -326.2. For a cell of 625.2 Å³ that is -0.866×10⁻⁶ by volume, so the sample's own field adds −(8π/3) × (-0.866) = 7.26 ppm. Atom 1's tensor without that term has the diagonal 33.55, 90.93, -37.08, whose mean is 29.13. With the term, and averaged over like atoms, O1 has 36.39 ppm. Like atoms differ by at most 0.00 ppm before they are averaged.

| Site | σ₁₁ | σ₂₂ | σ₃₃ | Isotropic |
| --- | --- | --- | --- | --- |
| O1 | -59.8 | 17.5 | 151.5 | 36.4 |
| O2 | -105.0 | 67.5 | 186.2 | 49.6 |
| O3 | -68.2 | 15.6 | 44.7 | -2.6 |
| O4 | -90.8 | 34.3 | 95.3 | 12.9 |
| O5 | -73.9 | 44.8 | 177.5 | 49.5 |
| O6 | -118.0 | 14.0 | 69.0 | -11.7 |
| O7 | -118.2 | 14.3 | 69.0 | -11.6 |
| O8 | -90.7 | 34.7 | 95.6 | 13.2 |
| O9 | -73.8 | 44.7 | 177.4 | 49.4 |
| O10 | -68.3 | 15.3 | 44.9 | -2.7 |
| O11 | -60.0 | 16.6 | 151.3 | 36.0 |
| O12 | -105.3 | 67.4 | 186.5 | 49.5 |
| O13 | -79.1 | 19.1 | 72.9 | 4.3 |
| O14 | -79.2 | 25.6 | 52.7 | -0.3 |
| O15 | -76.8 | 38.1 | 52.9 | 4.7 |
| O16 | -76.9 | 38.0 | 52.7 | 4.6 |
| O17 | -79.2 | 19.0 | 72.9 | 4.2 |
| O18 | -79.2 | 25.5 | 52.6 | -0.4 |
| K1 | 1150.8 | 1163.2 | 1197.1 | 1170.4 |
| K2 | 1172.1 | 1173.0 | 1201.8 | 1182.3 |
| K3 | 1168.3 | 1175.9 | 1197.3 | 1180.5 |
| K4 | 1133.2 | 1157.5 | 1194.2 | 1161.6 |
| K5 | 1172.4 | 1173.1 | 1202.0 | 1182.5 |
| K6 | 1150.7 | 1163.1 | 1197.1 | 1170.3 |
| K7 | 1165.8 | 1182.0 | 1193.1 | 1180.3 |
| K8 | 1168.2 | 1176.0 | 1197.2 | 1180.5 |
| K9 | 1165.9 | 1182.2 | 1193.2 | 1180.4 |
| Se1 | 335.1 | 373.0 | 396.6 | 368.3 |
| Se2 | 318.3 | 372.4 | 437.6 | 376.1 |
| Se3 | 318.2 | 372.0 | 437.7 | 376.0 |
| Se4 | 334.7 | 372.9 | 396.4 | 368.0 |
| Se5 | 370.9 | 404.4 | 435.4 | 403.6 |
| Se6 | 370.5 | 404.0 | 435.1 | 403.2 |
| Ag1 | 2976.7 | 3116.8 | 3807.9 | 3300.4 |
| Ag2 | 2696.3 | 2812.1 | 4318.5 | 3275.6 |
| Ag3 | 2977.3 | 3120.0 | 3809.5 | 3302.3 |

The coarser mesh makes the crystal repeat after at least 14.2 Å, with 6 k-points. On it r²SCAN-L's least direct gap is 3.33 eV. VASP's susceptibility, in 10⁻⁶ cm³ per mole of cells, and its tensors, in ppm, are:

```
Approximate magnetic susceptibility, vGv (10^-6 cm^3/mole)
     1       -333.292516         -1.003138          1.057049
     2         -0.707589       -322.380678          0.696371
     3          0.339916          0.550311       -327.711223

CSA tensor (J. Mason, Solid State Nucl. Magn. Reson. 2, 285 (1993))
  for chemical shielding  (including the isotropic core contribution)
  BDIR labels direction of applied magnetic field (i.e. B0)
  For BDIR==1, B0 along x-axis, etc.
  Induced field listed along cartesian directions for each BDIR
 ------------------------------------------------------------------------------------------
                 EXCLUDING G=0 CONTRIBUTION              INCLUDING G=0 CONTRIBUTION
 ------------------------------------------------------------------------------------------
  ion  BDIR            X           Y           Z                X           Y           Z
          (   iso_shield        span        skew ) (   iso_shield        span        skew )
 ------------------------------------------------------------------------------------------
    1     1      25.7723     43.5966      9.1592          34.6999     43.5509      9.1884
          2      78.3666     91.4829    -62.4819          78.2817    100.2733    -62.5111
          3       3.0381    -55.2321    -42.5950           3.0479    -55.3585    -33.7222
          (      24.8867    214.3834      0.2423 ) (      33.7503    214.3726      0.2408 )
    2     1     127.5398    -66.0844    -18.5280         136.4674    -66.1302    -18.4988
          2    -133.8853     -6.4766    -79.2995        -133.9702      2.3138    -79.3287
          3     -44.1249    -68.7284      3.9737         -44.1151    -68.8547     12.8464
          (      41.6790    295.3922     -0.1653 ) (      50.5426    295.6045     -0.1654 )
    3     1     -16.8671     22.2174    -35.1123          -7.9395     22.1717    -35.0831
          2      32.3680     -7.0510     47.0645          32.2831      1.7394     47.0352
          3     -18.2452     46.3896    -12.3535         -18.2355     46.2633     -3.4807
          (     -12.0905    116.8290     -0.4707 ) (      -3.2269    116.6089     -0.4718 )
    4     1      12.0931     -8.4705     32.4445          21.0207     -8.5163     32.4737
          2     -27.3305     81.8186     39.7262         -27.4154     90.6090     39.6969
          3      47.5605     13.1771    -77.5462          47.5702     13.0508    -68.6735
          (       5.4551    186.2281     -0.3391 ) (      14.3187    186.1463     -0.3401 )
    5     1      64.8203     61.9748    -76.3286          73.7480     61.9291    -76.2994
          2      98.8873     53.3575     -6.7618          98.8024     62.1479     -6.7911
          3    -109.9970     11.5934     10.1860        -109.9873     11.4670     19.0587
          (      42.7879    252.7263      0.0560 ) (      51.6515    252.6086      0.0572 )
    6     1       8.2341      9.7414     14.6734          17.1618      9.6956     14.7027
          2      -1.8916   -121.6761    -42.0225          -1.9765   -112.8857    -42.0517
          3       8.4240     -8.0815     55.8709           8.4338     -8.2079     64.7436
          (     -19.1904    186.9412     -0.4079 ) (     -10.3268    187.0694     -0.4083 )
    7     1       8.3837     10.0401     14.6346          17.3114      9.9944     14.6638
          2      -1.8444   -121.6547    -42.7563          -1.9293   -112.8643    -42.7856
          3       8.3056     -8.7243     55.6408           8.3154     -8.8507     64.5135
          (     -19.2101    187.0543     -0.4112 ) (     -10.3465    187.1832     -0.4117 )
    8     1      12.3215     -8.6044     32.4679          21.2492     -8.6502     32.4972
          2     -27.4448     81.9990     40.3603         -27.5297     90.7894     40.3311
          3      47.6177     13.7292    -77.1990          47.6275     13.6028    -68.3263
          (       5.7072    186.4902     -0.3394 ) (      14.5708    186.4075     -0.3403 )
    9     1      64.4002     62.3055    -76.0779          73.3278     62.2598    -76.0487
          2      99.1376     53.2310     -6.7354          99.0527     62.0215     -6.7646
          3    -109.7174     11.4955     10.5470        -109.7076     11.3691     19.4197
          (      42.7261    252.5265      0.0566 ) (      51.5897    252.4084      0.0578 )
   10     1     -16.9448     21.9696    -34.8419          -8.0171     21.9239    -34.8127
          2      32.2084     -6.8667     47.2505          32.1236      1.9237     47.2212
          3     -18.1766     46.7477    -12.8023         -18.1668     46.6213     -3.9296
          (     -12.2046    117.0868     -0.4620 ) (      -3.3410    116.8666     -0.4631 )
   11     1      25.7291     43.8801      8.3770          34.6568     43.8343      8.4063
          2      78.9141     90.5559    -62.3648          78.8292     99.3463    -62.3940
          3       2.4215    -55.2604    -43.0319           2.4312    -55.3868    -34.1592
          (      24.4177    214.3160      0.2491 ) (      33.2813    214.3057      0.2476 )
   12     1     126.8703    -66.8287    -18.6435         135.7980    -66.8745    -18.6142
          2    -134.7049     -5.9298    -79.3507        -134.7897      2.8606    -79.3799
          3     -44.3131    -68.8766      3.9358         -44.3033    -69.0030     12.8086
          (      41.6254    296.0614     -0.1650 ) (      50.4890    296.2734     -0.1652 )
   13     1      -1.4613     58.0189     13.2066           7.4663     57.9732     13.2359
          2      70.6343    -16.7910    -43.5776          70.5494     -8.0005    -43.6068
          3      -0.3480    -36.0953      9.2946          -0.3382    -36.2216     18.1673
          (      -2.9859    151.9017     -0.2969 ) (       5.8777    151.8813     -0.2977 )
   14     1       3.7535    -49.3035    -13.7788          12.6811    -49.3493    -13.7496
          2     -50.9817    -33.3752    -44.7901         -51.0666    -24.5848    -44.8193
          3     -12.5612    -36.9985      6.1942         -12.5514    -37.1249     15.0669
          (      -7.8092    131.8942     -0.5889 ) (       1.0544    132.1167     -0.5882 )
   15     1      31.6924      8.2631     -9.3838          40.6200      8.2174     -9.3546
          2      10.0258    -10.8070     69.0501           9.9409     -2.0166     69.0209
          3       1.2439     57.3694    -28.0588           1.2536     57.2430    -19.1861
          (      -2.3911    129.6336     -0.7745 ) (       6.4725    129.4528     -0.7770 )
   16     1      31.5934      8.2297     -9.3906          40.5211      8.1840     -9.3613
          2       9.9860    -10.9161     69.0504           9.9012     -2.1257     69.0212
          3       1.2317     57.3305    -28.1682           1.2415     57.2041    -19.2954
          (      -2.4969    129.5760     -0.7754 ) (       6.3667    129.3952     -0.7779 )
   17     1      -1.4424     58.0104     13.0764           7.4852     57.9647     13.1057
          2      70.6518    -17.0154    -43.5737          70.5669     -8.2250    -43.6030
          3      -0.4597    -36.1013      9.2381          -0.4499    -36.2277     18.1109
          (      -3.0732    151.9393     -0.2957 ) (       5.7904    151.9191     -0.2965 )
   18     1       3.7110    -49.2369    -13.7531          12.6386    -49.2827    -13.7239
          2     -50.9281    -33.5212    -44.6686         -51.0130    -24.7308    -44.6978
          3     -12.5076    -36.9244      6.1984         -12.4978    -37.0508     15.0711
          (      -7.8706    131.7117     -0.5899 ) (       0.9930    131.9343     -0.5892 )
   19     1    1146.4869      9.7373     -6.5073        1155.4146      9.6916     -6.4780
          2      12.0344   1174.6920    -13.3493          11.9495   1183.4824    -13.3785
          3      -3.5660    -17.1297   1167.0761          -3.5562    -17.2561   1175.9488
          (    1162.7517     46.9874      0.4488 ) (    1171.6153     46.8996      0.4554 )
   20     1    1183.0383      3.9607    -14.1508        1191.9659      3.9150    -14.1215
          2       7.9285   1166.9459     -4.5994           7.8437   1175.7363     -4.6286
          3     -11.4416     -4.3354   1175.2191         -11.4318     -4.4618   1184.0918
          (    1175.0677     29.5776      0.9449 ) (    1183.9313     29.6804      0.9345 )
   21     1    1161.7004     -3.4347     -1.3410        1170.6280     -3.4805     -1.3118
          2      -1.1685   1175.5611    -10.6303          -1.2534   1184.3515    -10.6596
          3      -1.3794    -10.8508   1181.8408          -1.3697    -10.9772   1190.7135
          (    1173.0341     29.2284      0.4610 ) (    1181.8977     29.2732      0.4671 )
   22     1    1158.0610    -12.9222      3.9390        1166.9887    -12.9680      3.9682
          2     -15.8559   1166.4486    -18.7755         -15.9408   1175.2390    -18.8047
          3       6.2532    -24.4517   1137.9682           6.2630    -24.5780   1146.8409
          (    1154.1593     60.0763      0.2003 ) (    1163.0229     60.2321      0.1996 )
   23     1    1183.2337      3.8771    -14.1619        1192.1613      3.8314    -14.1326
          2       7.8336   1167.2751     -4.7151           7.7487   1176.0655     -4.7444
          3     -11.4940     -4.4530   1175.1690         -11.4842     -4.5793   1184.0417
          (    1175.2259     29.4927      0.9547 ) (    1184.0895     29.6308      0.9396 )
   24     1    1146.5244      9.8002     -6.4395        1155.4521      9.7544     -6.4103
          2      12.1157   1174.6896    -13.3497          12.0308   1183.4800    -13.3790
          3      -3.5282    -17.0915   1166.9035          -3.5184    -17.2178   1175.7763
          (    1162.7058     46.9403      0.4505 ) (    1171.5694     46.8523      0.4571 )
   25     1    1167.3763     -3.8018     -8.3788        1176.3039     -3.8475     -8.3495
          2       3.1741   1180.6598     -8.9289           3.0892   1189.4502     -8.9581
          3     -10.3077     -5.8222   1171.0485         -10.2980     -5.9486   1179.9213
          (    1173.0282     27.3258     -0.1868 ) (    1181.8918     27.3190     -0.1866 )
   26     1    1161.6095     -3.5516     -1.4292        1170.5372     -3.5974     -1.4000
          2      -1.2682   1175.5709    -10.5095          -1.3530   1184.3614    -10.5387
          3      -1.3985    -10.7413   1181.7917          -1.3887    -10.8677   1190.6644
          (    1172.9907     29.2371      0.4406 ) (    1181.8543     29.2826      0.4466 )
   27     1    1167.5122     -3.8336     -8.3605        1176.4398     -3.8793     -8.3313
          2       3.1409   1180.8221     -8.8907           3.0560   1189.6125     -8.9199
          3     -10.2958     -5.7557   1171.0903         -10.2861     -5.8820   1179.9630
          (    1173.1415     27.2690     -0.1930 ) (    1182.0051     27.2617     -0.1929 )
   28     1     355.5682    -26.7941    -15.9640         364.4959    -26.8398    -15.9347
          2       0.0032    349.4256     29.5801          -0.0816    358.2160     29.5508
          3       5.5248     19.6718    370.6443           5.5346     19.5454    379.5171
          (     358.5460     60.6759      0.1972 ) (     367.4096     60.6375      0.1930 )
   29     1     377.7345    -33.5174     41.9705         386.6622    -33.5632     41.9998
          2     -46.6991    341.7328    -11.5947         -46.7840    350.5232    -11.6240
          3      33.1004      4.9635    387.2853          33.1101      4.8371    396.1580
          (     368.9175    119.8974      0.0992 ) (     377.7811    120.0578      0.1005 )
   30     1     377.5624    -33.8496     41.9795         386.4900    -33.8954     42.0087
          2     -46.6132    341.4216    -12.2529         -46.6981    350.2120    -12.2821
          3      32.9250      4.7256    387.2205          32.9348      4.5992    396.0932
          (     368.7348    120.0825      0.1051 ) (     377.5984    120.2440      0.1063 )
   31     1     355.3475    -27.0369    -15.8390         364.2752    -27.0827    -15.8097
          2       0.1544    349.5262     30.2235           0.0695    358.3166     30.1942
          3       5.8565     19.4941    370.0570           5.8662     19.3677    378.9297
          (     358.3102     60.8022      0.1913 ) (     367.1738     60.7617      0.1871 )
   32     1     412.5797    -20.6062      0.6188         421.5073    -20.6519      0.6480
          2     -29.2591    383.2065     24.7056         -29.3439    391.9969     24.6764
          3       2.0850      2.4818    392.1870           2.0947      2.3555    401.0598
          (     395.9911     64.3231     -0.0355 ) (     404.8547     64.4227     -0.0341 )
   33     1     412.2879    -20.6078      0.5882         421.2156    -20.6535      0.6174
          2     -29.2551    382.7991     24.7159         -29.3399    391.5895     24.6866
          3       2.0297      2.4835    391.7659           2.0395      2.3571    400.6386
          (     395.6176     64.3860     -0.0329 ) (     404.4812     64.4856     -0.0316 )
   34     1    3148.4496     95.7361    237.6472        3157.3773     95.6904    237.6764
          2      72.0100   3010.0710     64.6840          71.9251   3018.8614     64.6548
          3     214.8711     56.5868   3701.0542         214.8809     56.4605   3709.9270
          (    3286.5249    824.2283      0.6742 ) (    3295.3885    824.2291      0.6742 )
   35     1    3317.8684    575.4303    482.5843        3326.7961    575.3846    482.6135
          2     589.7158   3239.1175    477.7246         589.6309   3247.9079    477.6954
          3     485.6049    503.2884   3254.1999         485.6146    503.1620   3263.0726
          (    3270.3953   1621.4309      0.8514 ) (    3279.2589   1621.2867      0.8515 )
   36     1    3150.8064     96.7978    236.7185        3159.7341     96.7521    236.7477
          2      73.4716   3011.4100     65.6098          73.3867   3020.2004     65.5806
          3     213.9928     57.3059   3703.0689         214.0026     57.1796   3711.9416
          (    3288.4284    825.2596      0.6683 ) (    3297.2920    825.2599      0.6684 )
```

The susceptibility's mean is -327.8. For a cell of 625.2 Å³ that is -0.871×10⁻⁶ by volume, so the sample's own field adds −(8π/3) × (-0.871) = 7.29 ppm. Atom 1's tensor without that term has the diagonal 25.77, 91.48, -42.59, whose mean is 24.89. With the term, and averaged over like atoms, O1 has 32.18 ppm. Like atoms differ by at most 0.00 ppm before they are averaged.

| Site | σ₁₁ | σ₂₂ | σ₃₃ | Isotropic |
| --- | --- | --- | --- | --- |
| O1 | -66.4 | 14.9 | 148.0 | 32.2 |
| O2 | -106.9 | 65.3 | 188.6 | 49.0 |
| O3 | -72.4 | 13.6 | 44.4 | -4.8 |
| O4 | -90.9 | 33.9 | 95.2 | 12.7 |
| O5 | -73.9 | 45.3 | 178.9 | 50.1 |
| O6 | -118.2 | 13.6 | 68.9 | -11.9 |
| O7 | -118.4 | 13.8 | 68.8 | -11.9 |
| O8 | -90.8 | 34.2 | 95.6 | 13.0 |
| O9 | -73.8 | 45.2 | 178.7 | 50.0 |
| O10 | -72.5 | 13.2 | 44.5 | -4.9 |
| O11 | -66.6 | 14.0 | 147.7 | 31.7 |
| O12 | -107.3 | 65.2 | 188.9 | 48.9 |
| O13 | -79.2 | 19.4 | 72.8 | 4.3 |
| O14 | -79.5 | 25.4 | 52.5 | -0.5 |
| O15 | -76.7 | 38.5 | 52.9 | 4.9 |
| O16 | -76.8 | 38.4 | 52.8 | 4.8 |
| O17 | -79.3 | 19.2 | 72.7 | 4.2 |
| O18 | -79.4 | 25.4 | 52.3 | -0.6 |
| K1 | 1150.2 | 1163.0 | 1197.0 | 1170.0 |
| K2 | 1172.1 | 1173.1 | 1201.9 | 1182.4 |
| K3 | 1168.1 | 1175.8 | 1197.2 | 1180.3 |
| K4 | 1133.4 | 1157.5 | 1193.4 | 1161.5 |
| K5 | 1172.4 | 1173.2 | 1202.0 | 1182.5 |
| K6 | 1150.1 | 1162.9 | 1197.0 | 1170.0 |
| K7 | 1165.8 | 1182.0 | 1193.1 | 1180.3 |
| K8 | 1167.9 | 1175.9 | 1197.0 | 1180.3 |
| K9 | 1166.0 | 1182.2 | 1193.2 | 1180.4 |
| Se1 | 337.5 | 361.9 | 398.1 | 365.8 |
| Se2 | 318.2 | 372.2 | 438.2 | 376.2 |
| Se3 | 318.1 | 371.8 | 438.2 | 376.0 |
| Se4 | 337.1 | 361.8 | 397.9 | 365.6 |
| Se5 | 370.7 | 404.0 | 435.1 | 403.3 |
| Se6 | 370.3 | 403.6 | 434.8 | 402.9 |
| Ag1 | 2974.2 | 3108.7 | 3798.5 | 3293.8 |
| Ag2 | 2697.0 | 2817.6 | 4318.5 | 3277.7 |
| Ag3 | 2974.9 | 3112.0 | 3800.3 | 3295.7 |

| Site | Atoms | Isotropic shielding (ppm) | Span (ppm) | Skew |
| --- | --- | --- | --- | --- |
| O1 | 1 | 36.4 ± 4.2 | 211.3 ± 3.0 | +0.27 |
| O2 | 1 | 49.6 ± 0.6 | 291.1 ± 4.4 | -0.18 |
| O3 | 1 | -2.6 ± 2.2 | 112.9 ± 3.9 | -0.49 |
| O4 | 1 | 12.9 ± 0.2 | 186.1 ± <0.1 | -0.35 |
| O5 | 1 | 49.5 ± 0.6 | 251.4 ± 1.3 | +0.06 |
| O6 | 1 | -11.7 ± 0.2 | 187.1 ± <0.1 | -0.41 |
| O7 | 1 | -11.6 ± 0.3 | 187.2 ± <0.1 | -0.42 |
| O8 | 1 | 13.2 ± 0.2 | 186.3 ± <0.1 | -0.35 |
| O9 | 1 | 49.4 ± 0.6 | 251.2 ± 1.4 | +0.06 |
| O10 | 1 | -2.7 ± 2.2 | 113.1 ± 3.9 | -0.48 |
| O11 | 1 | 36.0 ± 4.3 | 211.3 ± 3.0 | +0.27 |
| O12 | 1 | 49.5 ± 0.6 | 291.8 ± 4.4 | -0.18 |
| O13 | 1 | 4.3 ± <0.1 | 152.0 ± 0.1 | -0.29 |
| O14 | 1 | -0.3 ± 0.2 | 131.9 ± <0.1 | -0.59 |
| O15 | 1 | 4.7 ± 0.2 | 129.7 ± 0.1 | -0.77 |
| O16 | 1 | 4.6 ± 0.2 | 129.6 ± 0.1 | -0.77 |
| O17 | 1 | 4.2 ± <0.1 | 152.0 ± <0.1 | -0.29 |
| O18 | 1 | -0.4 ± 0.2 | 131.7 ± <0.1 | -0.59 |
| K1 | 1 | 1170.4 ± 0.3 | 46.3 ± 0.5 | +0.47 |
| K2 | 1 | 1182.3 ± <0.1 | 29.7 ± 0.1 | +0.94 |
| K3 | 1 | 1180.5 ± 0.2 | 29.0 ± 0.1 | +0.48 |
| K4 | 1 | 1161.6 ± 0.2 | 61.1 ± 1.0 | +0.20 |
| K5 | 1 | 1182.5 ± <0.1 | 29.6 ± 0.1 | +0.96 |
| K6 | 1 | 1170.3 ± 0.3 | 46.3 ± 0.5 | +0.47 |
| K7 | 1 | 1180.3 ± <0.1 | 27.4 ± 0.1 | -0.19 |
| K8 | 1 | 1180.5 ± 0.2 | 29.0 ± 0.1 | +0.46 |
| K9 | 1 | 1180.4 ± <0.1 | 27.3 ± 0.1 | -0.19 |
| Se1 | 1 | 368.3 ± 2.4 | 61.5 ± 0.8 | -0.23 |
| Se2 | 1 | 376.1 ± 0.1 | 119.4 ± 0.6 | +0.09 |
| Se3 | 1 | 376.0 ± 0.1 | 119.5 ± 0.6 | +0.10 |
| Se4 | 1 | 368.0 ± 2.4 | 61.7 ± 0.9 | -0.24 |
| Se5 | 1 | 403.6 ± 0.3 | 64.5 ± 0.1 | -0.04 |
| Se6 | 1 | 403.2 ± 0.3 | 64.6 ± 0.1 | -0.04 |
| Ag1 | 1 | 3300.4 ± 6.6 | 831.2 ± 6.9 | +0.66 |
| Ag2 | 1 | 3275.6 ± 2.1 | 1622.2 ± 0.7 | +0.86 |
| Ag3 | 1 | 3302.3 ± 6.5 | 832.2 ± 6.8 | +0.66 |

### K2SeO4, a competing phase

Within 0.02 Å its space group is Pna21, and its cell of 84 atoms has these vectors in Å, which fix x, y and z: a₁ = (0.0000, 0.0000, 5.9453); a₂ = (0.0000, 10.2904, 0.0000); a₃ = (-22.6411, 0.0000, 0.0000). Each atom's number in VASP's tables for this cell (a supercell has its own), its site and its fractional coordinates are:

```
  1 O1    0.52657 0.14621 0.72984
  2 O1    0.02657 0.85379 0.27016
  3 O1    0.02657 0.64621 0.77016
  4 O1    0.52657 0.35379 0.22984
  5 O2    0.51757 0.16375 0.06727
  6 O2    0.01757 0.83625 0.93273
  7 O2    0.01757 0.66375 0.43273
  8 O2    0.51757 0.33625 0.56727
  9 O3    0.78946 0.93564 0.72916
 10 O3    0.28946 0.06436 0.27084
 11 O3    0.28946 0.43564 0.77084
 12 O3    0.78946 0.56436 0.22916
 13 O4    0.53070 0.16948 0.41130
 14 O4    0.03070 0.83052 0.58870
 15 O4    0.03070 0.66948 0.08870
 16 O4    0.53070 0.33052 0.91130
 17 O5    0.97849 0.14980 0.39542
 18 O5    0.47849 0.85020 0.60458
 19 O5    0.47849 0.64980 0.10458
 20 O5    0.97849 0.35020 0.89542
 21 O6    0.72266 0.07118 0.83100
 22 O6    0.22266 0.92882 0.16900
 23 O6    0.22266 0.57118 0.66900
 24 O6    0.72266 0.42882 0.33100
 25 O7    0.71917 0.06984 0.16498
 26 O7    0.21917 0.93016 0.83502
 27 O7    0.21917 0.56984 0.33502
 28 O7    0.71917 0.43016 0.66498
 29 O8    0.97463 0.17247 0.74210
 30 O8    0.47463 0.82753 0.25790
 31 O8    0.47463 0.67247 0.75790
 32 O8    0.97463 0.32753 0.24210
 33 O9    0.96916 0.15493 0.07281
 34 O9    0.46916 0.84507 0.92719
 35 O9    0.46916 0.65492 0.42719
 36 O9    0.96916 0.34508 0.57281
 37 O10   0.79653 0.06802 0.49734
 38 O10   0.29653 0.93198 0.50266
 39 O10   0.29653 0.56802 0.00266
 40 O10   0.79653 0.43198 0.99734
 41 O11   0.73188 0.93499 0.06175
 42 O11   0.23187 0.06501 0.93825
 43 O11   0.23187 0.43499 0.43825
 44 O11   0.73188 0.56501 0.56175
 45 O12   0.72326 0.93588 0.39512
 46 O12   0.22326 0.06412 0.60488
 47 O12   0.22326 0.43588 0.10488
 48 O12   0.72326 0.56412 0.89512
 49 K1    0.73247 0.42029 0.44583
 50 K1    0.23247 0.57971 0.55417
 51 K1    0.23247 0.92029 0.05417
 52 K1    0.73247 0.07971 0.94583
 53 K2    0.74678 0.41703 0.11151
 54 K2    0.24678 0.58297 0.88849
 55 K2    0.24678 0.91703 0.38849
 56 K2    0.74678 0.08297 0.61151
 57 K3    0.76526 0.41818 0.77899
 58 K3    0.26526 0.58182 0.22101
 59 K3    0.26526 0.91818 0.72101
 60 K3    0.76526 0.08182 0.27899
 61 K4    0.76925 0.79397 0.16750
 62 K4    0.26925 0.20603 0.83250
 63 K4    0.26925 0.29397 0.33250
 64 K4    0.76925 0.70603 0.66750
 65 K5    0.75286 0.79460 0.83392
 66 K5    0.25286 0.20540 0.16608
 67 K5    0.25286 0.29460 0.66608
 68 K5    0.75286 0.70540 0.33392
 69 K6    0.72753 0.79454 0.50087
 70 K6    0.22753 0.20546 0.49913
 71 K6    0.22753 0.29454 0.99913
 72 K6    0.72753 0.70546 0.00087
 73 Se1   0.73483 0.08085 0.09279
 74 Se1   0.23483 0.91915 0.90721
 75 Se1   0.23483 0.58085 0.40721
 76 Se1   0.73483 0.41915 0.59279
 77 Se2   0.75540 0.08134 0.75905
 78 Se2   0.25540 0.91866 0.24095
 79 Se2   0.25540 0.58134 0.74095
 80 Se2   0.75540 0.41866 0.25905
 81 Se3   0.75525 0.08092 0.42581
 82 Se3   0.25525 0.91908 0.57419
 83 Se3   0.25525 0.58092 0.07419
 84 Se3   0.75525 0.41908 0.92581
```

| Site | Atoms in the cell | Neighbours (within 1.2 times either atom's nearest, as they are or scaled by covalent radii, with no atom but hydrogen between; a cation among anions lists only those) |
| --- | --- | --- |
| O1 | 4 | 1 Se at 1.65 Å; 4 K at 2.66–3.05 Å |
| O2 | 4 | 1 Se at 1.65 Å; 4 K at 2.68–3.11 Å |
| O3 | 4 | 1 Se at 1.66 Å; 4 K at 2.75–3.08 Å |
| O4 | 4 | 1 Se at 1.65 Å; 3 K at 2.69–2.95 Å |
| O5 | 4 | 1 Se at 1.65 Å; 4 K at 2.69–3.01 Å |
| O6 | 4 | 1 Se at 1.64 Å; 3 K at 2.60–3.03 Å |
| O7 | 4 | 1 Se at 1.64 Å; 3 K at 2.60–3.10 Å |
| O8 | 4 | 1 Se at 1.65 Å; 3 K at 2.70–2.94 Å |
| O9 | 4 | 1 Se at 1.65 Å; 3 K at 2.68–2.91 Å |
| O10 | 4 | 1 Se at 1.64 Å; 3 K at 2.61–2.93 Å |
| O11 | 4 | 1 Se at 1.66 Å; 5 K at 2.73–3.02 Å |
| O12 | 4 | 1 Se at 1.66 Å; 5 K at 2.75–3.12 Å |
| K1 | 4 | 7 O at 2.60–3.04 Å |
| K2 | 4 | 7 O at 2.61–3.12 Å |
| K3 | 4 | 6 O at 2.60–3.04 Å |
| K4 | 4 | 8 O at 2.69–3.03 Å |
| K5 | 4 | 8 O at 2.66–3.10 Å |
| K6 | 4 | 8 O at 2.68–2.93 Å |
| Se1 | 4 | 4 O at 1.64–1.66 Å |
| Se2 | 4 | 4 O at 1.64–1.66 Å |
| Se3 | 4 | 4 O at 1.64–1.66 Å |

The main mesh makes the crystal repeat after at least 17.8 Å, with 6 k-points. On it r²SCAN-L's least direct gap is 4.75 eV. VASP's susceptibility, in 10⁻⁶ cm³ per mole of cells, and its tensors, in ppm, are:

```
Approximate magnetic susceptibility, vGv (10^-6 cm^3/mole)
     1       -769.033649          0.000000          0.000000
     2          0.000000       -764.454826          0.000000
     3          0.000000          0.000000       -767.707702

CSA tensor (J. Mason, Solid State Nucl. Magn. Reson. 2, 285 (1993))
  for chemical shielding  (including the isotropic core contribution)
  BDIR labels direction of applied magnetic field (i.e. B0)
  For BDIR==1, B0 along x-axis, etc.
  Induced field listed along cartesian directions for each BDIR
 ------------------------------------------------------------------------------------------
                 EXCLUDING G=0 CONTRIBUTION              INCLUDING G=0 CONTRIBUTION
 ------------------------------------------------------------------------------------------
  ion  BDIR            X           Y           Z                X           Y           Z
          (   iso_shield        span        skew ) (   iso_shield        span        skew )
 ------------------------------------------------------------------------------------------
    1     1     -16.0790     30.2381    -65.2278          -7.1795     30.2381    -65.2278
          2      32.7963    -16.2489    -61.7246          32.7963     -7.3639    -61.7246
          3     -66.9082    -62.1230     77.6134         -66.9082    -62.1230     86.5290
          (      15.0952    192.4906      0.9626 ) (      23.9952    192.4951      0.9628 )
    2     1     -16.0790     30.2381     65.2278          -7.1795     30.2381     65.2278
          2      32.7963    -16.2489     61.7246          32.7963     -7.3639     61.7246
          3      66.9082     62.1230     77.6134          66.9082     62.1230     86.5290
          (      15.0952    192.4906      0.9626 ) (      23.9952    192.4951      0.9628 )
    3     1     -16.0790    -30.2381     65.2278          -7.1795    -30.2381     65.2278
          2     -32.7963    -16.2489    -61.7246         -32.7963     -7.3639    -61.7246
          3      66.9082    -62.1230     77.6134          66.9082    -62.1230     86.5290
          (      15.0952    192.4906      0.9626 ) (      23.9952    192.4951      0.9628 )
    4     1     -16.0790    -30.2381    -65.2278          -7.1795    -30.2381    -65.2278
          2     -32.7963    -16.2489     61.7246         -32.7963     -7.3639     61.7246
          3     -66.9082     62.1230     77.6134         -66.9082     62.1230     86.5290
          (      15.0952    192.4906      0.9626 ) (      23.9952    192.4951      0.9628 )
    5     1     -20.2049     35.0865    -54.9933         -11.3054     35.0865    -54.9933
          2      35.7741      4.5492    -76.3799          35.7741     13.4341    -76.3799
          3     -56.7685    -78.7106     68.8127         -56.7685    -78.7106     77.7282
          (      17.7190    195.1816      0.9686 ) (      26.6190    195.1854      0.9687 )
    6     1     -20.2049     35.0865     54.9933         -11.3054     35.0865     54.9933
          2      35.7741      4.5492     76.3799          35.7741     13.4341     76.3799
          3      56.7685     78.7106     68.8127          56.7685     78.7106     77.7282
          (      17.7190    195.1816      0.9686 ) (      26.6190    195.1854      0.9687 )
    7     1     -20.2049    -35.0865     54.9933         -11.3054    -35.0865     54.9933
          2     -35.7741      4.5492    -76.3799         -35.7741     13.4341    -76.3799
          3      56.7685    -78.7106     68.8127          56.7685    -78.7106     77.7282
          (      17.7190    195.1816      0.9686 ) (      26.6190    195.1854      0.9687 )
    8     1     -20.2049    -35.0865    -54.9933         -11.3054    -35.0865    -54.9933
          2     -35.7741      4.5492     76.3799         -35.7741     13.4341     76.3799
          3     -56.7685     78.7106     68.8127         -56.7685     78.7106     77.7282
          (      17.7190    195.1816      0.9686 ) (      26.6190    195.1854      0.9687 )
    9     1     -13.7459    -73.8215      7.1159          -4.8463    -73.8215      7.1159
          2     -75.8000    108.2776    -17.8404         -75.8000    117.1626    -17.8404
          3       6.8728    -16.0493    -36.2810           6.8728    -16.0493    -27.3654
          (      19.4169    194.9927      0.8840 ) (      28.3169    194.9838      0.8838 )
   10     1     -13.7459    -73.8215     -7.1159          -4.8463    -73.8215     -7.1159
          2     -75.8000    108.2776     17.8404         -75.8000    117.1626     17.8404
          3      -6.8728     16.0493    -36.2810          -6.8728     16.0493    -27.3654
          (      19.4169    194.9927      0.8840 ) (      28.3169    194.9838      0.8838 )
   11     1     -13.7459     73.8215     -7.1159          -4.8463     73.8215     -7.1159
          2      75.8000    108.2776    -17.8404          75.8000    117.1626    -17.8404
          3      -6.8728    -16.0493    -36.2810          -6.8728    -16.0493    -27.3654
          (      19.4169    194.9927      0.8840 ) (      28.3169    194.9838      0.8838 )
   12     1     -13.7459     73.8215      7.1159          -4.8463     73.8215      7.1159
          2      75.8000    108.2776     17.8404          75.8000    117.1626     17.8404
          3       6.8728     16.0493    -36.2810           6.8728     16.0493    -27.3654
          (      19.4169    194.9927      0.8840 ) (      28.3169    194.9838      0.8838 )
   13     1     -38.2212     22.7072    -32.7704         -29.3216     22.7072    -32.7704
          2      23.8421     10.5715    -89.5740          23.8421     19.4565    -89.5740
          3     -35.2932    -90.8603     76.6845         -35.2932    -90.8603     85.6000
          (      16.3449    201.2846      0.9483 ) (      25.2449    201.2944      0.9482 )
   14     1     -38.2212     22.7072     32.7704         -29.3216     22.7072     32.7704
          2      23.8421     10.5715     89.5740          23.8421     19.4565     89.5740
          3      35.2932     90.8603     76.6845          35.2932     90.8603     85.6000
          (      16.3449    201.2846      0.9483 ) (      25.2449    201.2944      0.9482 )
   15     1     -38.2212    -22.7072     32.7704         -29.3216    -22.7072     32.7704
          2     -23.8421     10.5715    -89.5740         -23.8421     19.4565    -89.5740
          3      35.2932    -90.8603     76.6845          35.2932    -90.8603     85.6000
          (      16.3449    201.2846      0.9483 ) (      25.2449    201.2944      0.9482 )
   16     1     -38.2212    -22.7072    -32.7704         -29.3216    -22.7072    -32.7704
          2     -23.8421     10.5715     89.5740         -23.8421     19.4565     89.5740
          3     -35.2932     90.8603     76.6845         -35.2932     90.8603     85.6000
          (      16.3449    201.2846      0.9483 ) (      25.2449    201.2944      0.9482 )
   17     1     -13.7101     32.4380     65.9661          -4.8106     32.4380     65.9661
          2      34.6371    -12.4362     63.0510          34.6371     -3.5512     63.0510
          3      67.8649     64.2841     73.8728          67.8649     64.2841     82.7883
          (      15.9088    193.3059      0.9541 ) (      24.8088    193.3094      0.9542 )
   18     1     -13.7101     32.4380    -65.9661          -4.8106     32.4380    -65.9661
          2      34.6371    -12.4362    -63.0510          34.6371     -3.5512    -63.0510
          3     -67.8649    -64.2841     73.8728         -67.8649    -64.2841     82.7883
          (      15.9088    193.3059      0.9541 ) (      24.8088    193.3094      0.9542 )
   19     1     -13.7101    -32.4380    -65.9661          -4.8106    -32.4380    -65.9661
          2     -34.6371    -12.4362     63.0510         -34.6371     -3.5512     63.0510
          3     -67.8649     64.2841     73.8728         -67.8649     64.2841     82.7883
          (      15.9088    193.3059      0.9541 ) (      24.8088    193.3094      0.9542 )
   20     1     -13.7101    -32.4380     65.9661          -4.8106    -32.4380     65.9661
          2     -34.6371    -12.4362    -63.0510         -34.6371     -3.5512    -63.0510
          3      67.8649    -64.2841     73.8728          67.8649    -64.2841     82.7883
          (      15.9088    193.3059      0.9541 ) (      24.8088    193.3094      0.9542 )
   21     1     147.9711     11.8329     24.7617         156.8706     11.8329     24.7617
          2      10.3573    -50.4712      3.9157          10.3573    -41.5863      3.9157
          3      21.8977      3.5819    -40.0291          21.8977      3.5819    -31.1136
          (      19.1569    203.2302      0.9064 ) (      28.0569    203.2428      0.9062 )
   22     1     147.9711     11.8329    -24.7617         156.8706     11.8329    -24.7617
          2      10.3573    -50.4712     -3.9157          10.3573    -41.5863     -3.9157
          3     -21.8977     -3.5819    -40.0291         -21.8977     -3.5819    -31.1136
          (      19.1569    203.2302      0.9064 ) (      28.0569    203.2428      0.9062 )
   23     1     147.9711    -11.8329    -24.7617         156.8706    -11.8329    -24.7617
          2     -10.3573    -50.4712      3.9157         -10.3573    -41.5863      3.9157
          3     -21.8977      3.5819    -40.0291         -21.8977      3.5819    -31.1136
          (      19.1569    203.2302      0.9064 ) (      28.0569    203.2428      0.9062 )
   24     1     147.9711    -11.8329     24.7617         156.8706    -11.8329     24.7617
          2     -10.3573    -50.4712     -3.9157         -10.3573    -41.5863     -3.9157
          3      21.8977     -3.5819    -40.0291          21.8977     -3.5819    -31.1136
          (      19.1569    203.2302      0.9064 ) (      28.0569    203.2428      0.9062 )
   25     1     151.1615     11.7761     12.4199         160.0610     11.7761     12.4199
          2      10.0080    -46.5432      2.7587          10.0080    -37.6582      2.7587
          3       8.1756      3.1019    -41.0913           8.1756      3.1019    -32.1758
          (      21.1757    200.3392      0.9278 ) (      30.0757    200.3501      0.9276 )
   26     1     151.1615     11.7761    -12.4199         160.0610     11.7761    -12.4199
          2      10.0080    -46.5432     -2.7587          10.0080    -37.6582     -2.7587
          3      -8.1756     -3.1019    -41.0913          -8.1756     -3.1019    -32.1758
          (      21.1757    200.3392      0.9278 ) (      30.0757    200.3501      0.9276 )
   27     1     151.1615    -11.7761    -12.4199         160.0610    -11.7761    -12.4199
          2     -10.0080    -46.5432      2.7587         -10.0080    -37.6582      2.7587
          3      -8.1756      3.1019    -41.0913          -8.1756      3.1019    -32.1758
          (      21.1757    200.3392      0.9278 ) (      30.0757    200.3501      0.9276 )
   28     1     151.1615    -11.7761     12.4199         160.0610    -11.7761     12.4199
          2     -10.0080    -46.5432     -2.7587         -10.0080    -37.6582     -2.7587
          3       8.1756     -3.1019    -41.0913           8.1756     -3.1019    -32.1758
          (      21.1757    200.3392      0.9278 ) (      30.0757    200.3501      0.9276 )
   29     1     -36.3625     27.1970     38.1331         -27.4629     27.1970     38.1331
          2      27.7946     14.1181     89.3330          27.7946     23.0031     89.3330
          3      40.5751     92.0774     69.8066          40.5751     92.0774     78.7221
          (      15.8541    202.5159      0.9523 ) (      24.7541    202.5224      0.9523 )
   30     1     -36.3625     27.1970    -38.1331         -27.4629     27.1970    -38.1331
          2      27.7946     14.1181    -89.3330          27.7946     23.0031    -89.3330
          3     -40.5751    -92.0774     69.8066         -40.5751    -92.0774     78.7221
          (      15.8541    202.5159      0.9523 ) (      24.7541    202.5224      0.9523 )
   31     1     -36.3625    -27.1970    -38.1331         -27.4629    -27.1970    -38.1331
          2     -27.7946     14.1181     89.3330         -27.7946     23.0031     89.3330
          3     -40.5751     92.0774     69.8066         -40.5751     92.0774     78.7221
          (      15.8541    202.5159      0.9523 ) (      24.7541    202.5224      0.9523 )
   32     1     -36.3625    -27.1970     38.1331         -27.4629    -27.1970     38.1331
          2     -27.7946     14.1181    -89.3330         -27.7946     23.0031    -89.3330
          3      40.5751    -92.0774     69.8066          40.5751    -92.0774     78.7221
          (      15.8541    202.5159      0.9523 ) (      24.7541    202.5224      0.9523 )
   33     1     -30.1012     25.5089     46.1042         -21.2017     25.5089     46.1042
          2      27.6548     -6.8871     76.6148          27.6548      1.9979     76.6148
          3      48.5607     76.2898     85.2211          48.5607     76.2898     94.1366
          (      16.0776    195.3181      0.9674 ) (      24.9776    195.3327      0.9673 )
   34     1     -30.1012     25.5089    -46.1042         -21.2017     25.5089    -46.1042
          2      27.6548     -6.8871    -76.6148          27.6548      1.9979    -76.6148
          3     -48.5607    -76.2898     85.2211         -48.5607    -76.2898     94.1366
          (      16.0776    195.3181      0.9674 ) (      24.9776    195.3327      0.9673 )
   35     1     -30.1012    -25.5089    -46.1042         -21.2017    -25.5089    -46.1042
          2     -27.6548     -6.8871     76.6148         -27.6548      1.9979     76.6148
          3     -48.5607     76.2898     85.2211         -48.5607     76.2898     94.1366
          (      16.0776    195.3181      0.9674 ) (      24.9776    195.3327      0.9673 )
   36     1     -30.1012    -25.5089     46.1042         -21.2017    -25.5089     46.1042
          2     -27.6548     -6.8871    -76.6148         -27.6548      1.9979    -76.6148
          3      48.5607    -76.2898     85.2211          48.5607    -76.2898     94.1366
          (      16.0776    195.3181      0.9674 ) (      24.9776    195.3327      0.9673 )
   37     1     142.3329     15.1334    -29.7691         151.2324     15.1334    -29.7691
          2      12.6226    -48.7182     -5.8673          12.6226    -39.8332     -5.8673
          3     -24.4676     -5.7010    -37.5091         -24.4676     -5.7010    -28.5936
          (      18.7019    198.6196      0.8883 ) (      27.6019    198.6304      0.8881 )
   38     1     142.3329     15.1334     29.7691         151.2324     15.1334     29.7691
          2      12.6226    -48.7182      5.8673          12.6226    -39.8332      5.8673
          3      24.4676      5.7010    -37.5091          24.4676      5.7010    -28.5936
          (      18.7019    198.6196      0.8883 ) (      27.6019    198.6304      0.8881 )
   39     1     142.3329    -15.1334     29.7691         151.2324    -15.1334     29.7691
          2     -12.6226    -48.7182     -5.8673         -12.6226    -39.8332     -5.8673
          3      24.4676     -5.7010    -37.5091          24.4676     -5.7010    -28.5936
          (      18.7019    198.6196      0.8883 ) (      27.6019    198.6304      0.8881 )
   40     1     142.3329    -15.1334    -29.7691         151.2324    -15.1334    -29.7691
          2     -12.6226    -48.7182      5.8673         -12.6226    -39.8332      5.8673
          3     -24.4676      5.7010    -37.5091         -24.4676      5.7010    -28.5936
          (      18.7019    198.6196      0.8883 ) (      27.6019    198.6304      0.8881 )
   41     1      -8.3536    -75.2865     -1.1220           0.5459    -75.2865     -1.1220
          2     -77.7460    108.4331      3.0316         -77.7460    117.3181      3.0316
          3      -0.9548      3.0023    -37.6507          -0.9548      3.0023    -28.7352
          (      20.8096    192.5787      0.9112 ) (      29.7096    192.5698      0.9110 )
   42     1      -8.3536    -75.2865      1.1220           0.5459    -75.2865      1.1220
          2     -77.7460    108.4331     -3.0316         -77.7460    117.3181     -3.0316
          3       0.9548     -3.0023    -37.6507           0.9548     -3.0023    -28.7352
          (      20.8096    192.5787      0.9112 ) (      29.7096    192.5698      0.9110 )
   43     1      -8.3536     75.2865      1.1220           0.5459     75.2865      1.1220
          2      77.7460    108.4331      3.0316          77.7460    117.3181      3.0316
          3       0.9548      3.0023    -37.6507           0.9548      3.0023    -28.7352
          (      20.8096    192.5787      0.9112 ) (      29.7096    192.5698      0.9110 )
   44     1      -8.3536     75.2865     -1.1220           0.5459     75.2865     -1.1220
          2      77.7460    108.4331     -3.0316          77.7460    117.3181     -3.0316
          3      -0.9548     -3.0023    -37.6507          -0.9548     -3.0023    -28.7352
          (      20.8096    192.5787      0.9112 ) (      29.7096    192.5698      0.9110 )
   45     1     -11.7112    -74.3771     -6.9574          -2.8116    -74.3771     -6.9574
          2     -76.3848    106.5905     16.5760         -76.3848    115.4755     16.5760
          3      -6.5761     14.9268    -35.8677          -6.5761     14.9268    -26.9522
          (      19.6706    193.3173      0.8861 ) (      28.5706    193.3086      0.8859 )
   46     1     -11.7112    -74.3771      6.9574          -2.8116    -74.3771      6.9574
          2     -76.3848    106.5905    -16.5760         -76.3848    115.4755    -16.5760
          3       6.5761    -14.9268    -35.8677           6.5761    -14.9268    -26.9522
          (      19.6706    193.3173      0.8861 ) (      28.5706    193.3086      0.8859 )
   47     1     -11.7112     74.3771      6.9574          -2.8116     74.3771      6.9574
          2      76.3848    106.5905     16.5760          76.3848    115.4755     16.5760
          3       6.5761     14.9268    -35.8677           6.5761     14.9268    -26.9522
          (      19.6706    193.3173      0.8861 ) (      28.5706    193.3086      0.8859 )
   48     1     -11.7112     74.3771     -6.9574          -2.8116     74.3771     -6.9574
          2      76.3848    106.5905    -16.5760          76.3848    115.4755    -16.5760
          3      -6.5761    -14.9268    -35.8677          -6.5761    -14.9268    -26.9522
          (      19.6706    193.3173      0.8861 ) (      28.5706    193.3086      0.8859 )
   49     1    1222.2182     -2.4895     -2.1192        1231.1177     -2.4895     -2.1192
          2      -2.3956   1206.0604      2.5559          -2.3956   1214.9454      2.5559
          3      -1.5740      1.3713   1211.4113          -1.5740      1.3713   1220.3268
          (    1213.2300     17.7441      0.2940 ) (    1222.1300     17.7564      0.2916 )
   50     1    1222.2182     -2.4895      2.1192        1231.1177     -2.4895      2.1192
          2      -2.3956   1206.0604     -2.5559          -2.3956   1214.9454     -2.5559
          3       1.5740     -1.3713   1211.4113           1.5740     -1.3713   1220.3268
          (    1213.2300     17.7441      0.2940 ) (    1222.1300     17.7564      0.2916 )
   51     1    1222.2182      2.4895      2.1192        1231.1177      2.4895      2.1192
          2       2.3956   1206.0604      2.5559           2.3956   1214.9454      2.5559
          3       1.5740      1.3713   1211.4113           1.5740      1.3713   1220.3268
          (    1213.2300     17.7441      0.2940 ) (    1222.1300     17.7564      0.2916 )
   52     1    1222.2182      2.4895     -2.1192        1231.1177      2.4895     -2.1192
          2       2.3956   1206.0604     -2.5559           2.3956   1214.9454     -2.5559
          3      -1.5740     -1.3713   1211.4113          -1.5740     -1.3713   1220.3268
          (    1213.2300     17.7441      0.2940 ) (    1222.1300     17.7564      0.2916 )
   53     1    1222.3719     -0.8801      5.0629        1231.2714     -0.8801      5.0629
          2      -1.1549   1203.7963     -2.9813          -1.1549   1212.6813     -2.9813
          3       3.6711     -4.6464   1212.9218           3.6711     -4.6464   1221.8373
          (    1213.0300     21.9602      0.0948 ) (    1221.9300     21.9732      0.0934 )
   54     1    1222.3719     -0.8801     -5.0629        1231.2714     -0.8801     -5.0629
          2      -1.1549   1203.7963      2.9813          -1.1549   1212.6813      2.9813
          3      -3.6711      4.6464   1212.9218          -3.6711      4.6464   1221.8373
          (    1213.0300     21.9602      0.0948 ) (    1221.9300     21.9732      0.0934 )
   55     1    1222.3719      0.8801     -5.0629        1231.2714      0.8801     -5.0629
          2       1.1549   1203.7963     -2.9813           1.1549   1212.6813     -2.9813
          3      -3.6711     -4.6464   1212.9218          -3.6711     -4.6464   1221.8373
          (    1213.0300     21.9602      0.0948 ) (    1221.9300     21.9732      0.0934 )
   56     1    1222.3719      0.8801      5.0629        1231.2714      0.8801      5.0629
          2       1.1549   1203.7963      2.9813           1.1549   1212.6813      2.9813
          3       3.6711      4.6464   1212.9218           3.6711      4.6464   1221.8373
          (    1213.0300     21.9602      0.0948 ) (    1221.9300     21.9732      0.0934 )
   57     1    1214.4790     -1.2645     -3.0675        1223.3785     -1.2645     -3.0675
          2      -1.5958   1201.3012      0.4331          -1.5958   1210.1862      0.4331
          3      -2.0592      3.1391   1208.5470          -2.0592      3.1391   1217.4625
          (    1208.1091     14.8711      0.0643 ) (    1217.0091     14.8861      0.0618 )
   58     1    1214.4790     -1.2645      3.0675        1223.3785     -1.2645      3.0675
          2      -1.5958   1201.3012     -0.4331          -1.5958   1210.1862     -0.4331
          3       2.0592     -3.1391   1208.5470           2.0592     -3.1391   1217.4625
          (    1208.1091     14.8711      0.0643 ) (    1217.0091     14.8861      0.0618 )
   59     1    1214.4790      1.2645      3.0675        1223.3785      1.2645      3.0675
          2       1.5958   1201.3012      0.4331           1.5958   1210.1862      0.4331
          3       2.0592      3.1391   1208.5470           2.0592      3.1391   1217.4625
          (    1208.1091     14.8711      0.0643 ) (    1217.0091     14.8861      0.0618 )
   60     1    1214.4790      1.2645     -3.0675        1223.3785      1.2645     -3.0675
          2       1.5958   1201.3012     -0.4331           1.5958   1210.1862     -0.4331
          3      -2.0592     -3.1391   1208.5470          -2.0592     -3.1391   1217.4625
          (    1208.1091     14.8711      0.0643 ) (    1217.0091     14.8861      0.0618 )
   61     1    1202.0237      0.1509      2.8858        1210.9232      0.1509      2.8858
          2      -1.1688   1192.7522     -1.7978          -1.1688   1201.6372     -1.7978
          3       4.9177     -0.0340   1188.8517           4.9177     -0.0340   1197.7672
          (    1194.5425     15.4730      0.3356 ) (    1203.4425     15.4598      0.3387 )
   62     1    1202.0237      0.1509     -2.8858        1210.9232      0.1509     -2.8858
          2      -1.1688   1192.7522      1.7978          -1.1688   1201.6372      1.7978
          3      -4.9177      0.0340   1188.8517          -4.9177      0.0340   1197.7672
          (    1194.5425     15.4730      0.3356 ) (    1203.4425     15.4598      0.3387 )
   63     1    1202.0237     -0.1509     -2.8858        1210.9232     -0.1509     -2.8858
          2       1.1688   1192.7522     -1.7978           1.1688   1201.6372     -1.7978
          3      -4.9177     -0.0340   1188.8517          -4.9177     -0.0340   1197.7672
          (    1194.5425     15.4730      0.3356 ) (    1203.4425     15.4598      0.3387 )
   64     1    1202.0237     -0.1509      2.8858        1210.9232     -0.1509      2.8858
          2       1.1688   1192.7522      1.7978           1.1688   1201.6372      1.7978
          3       4.9177      0.0340   1188.8517           4.9177      0.0340   1197.7672
          (    1194.5425     15.4730      0.3356 ) (    1203.4425     15.4598      0.3387 )
   65     1    1202.4876     -1.0739      0.0433        1211.3872     -1.0739      0.0433
          2      -2.1283   1191.4794      1.0490          -2.1283   1200.3644      1.0490
          3      -0.7168     -0.4258   1185.9208          -0.7168     -0.4258   1194.8363
          (    1193.2960     16.8247      0.3623 ) (    1202.1960     16.8085      0.3653 )
   66     1    1202.4876     -1.0739     -0.0433        1211.3872     -1.0739     -0.0433
          2      -2.1283   1191.4794     -1.0490          -2.1283   1200.3644     -1.0490
          3       0.7168      0.4258   1185.9208           0.7168      0.4258   1194.8363
          (    1193.2960     16.8247      0.3623 ) (    1202.1960     16.8085      0.3653 )
   67     1    1202.4876      1.0739     -0.0433        1211.3872      1.0739     -0.0433
          2       2.1283   1191.4794      1.0490           2.1283   1200.3644      1.0490
          3       0.7168     -0.4258   1185.9208           0.7168     -0.4258   1194.8363
          (    1193.2960     16.8247      0.3623 ) (    1202.1960     16.8085      0.3653 )
   68     1    1202.4876      1.0739      0.0433        1211.3872      1.0739      0.0433
          2       2.1283   1191.4794     -1.0490           2.1283   1200.3644     -1.0490
          3      -0.7168      0.4258   1185.9208          -0.7168      0.4258   1194.8363
          (    1193.2960     16.8247      0.3623 ) (    1202.1960     16.8085      0.3653 )
   69     1    1197.9823     -0.4581     -1.5928        1206.8818     -0.4581     -1.5928
          2      -1.9156   1190.0729     -0.6076          -1.9156   1198.9579     -0.6076
          3      -2.9664     -1.0621   1187.4125          -2.9664     -1.0621   1196.3280
          (    1191.8226     11.9597      0.3853 ) (    1200.7226     11.9476      0.3887 )
   70     1    1197.9823     -0.4581      1.5928        1206.8818     -0.4581      1.5928
          2      -1.9156   1190.0729      0.6076          -1.9156   1198.9579      0.6076
          3       2.9664      1.0621   1187.4125           2.9664      1.0621   1196.3280
          (    1191.8226     11.9597      0.3853 ) (    1200.7226     11.9476      0.3887 )
   71     1    1197.9823      0.4581      1.5928        1206.8818      0.4581      1.5928
          2       1.9156   1190.0729     -0.6076           1.9156   1198.9579     -0.6076
          3       2.9664     -1.0621   1187.4125           2.9664     -1.0621   1196.3280
          (    1191.8226     11.9597      0.3853 ) (    1200.7226     11.9476      0.3887 )
   72     1    1197.9823      0.4581     -1.5928        1206.8818      0.4581     -1.5928
          2       1.9156   1190.0729      0.6076           1.9156   1198.9579      0.6076
          3      -2.9664      1.0621   1187.4125          -2.9664      1.0621   1196.3280
          (    1191.8226     11.9597      0.3853 ) (    1200.7226     11.9476      0.3887 )
   73     1     645.0000      9.1699      5.1769         653.8995      9.1699      5.1769
          2      10.5868    587.0721      3.2134          10.5868    595.9571      3.2134
          3       1.8707      3.1652    600.6152           1.8707      3.1652    609.5307
          (     610.8958     61.9800      0.4935 ) (     619.7958     61.9931      0.4927 )
   74     1     645.0000      9.1699     -5.1769         653.8995      9.1699     -5.1769
          2      10.5868    587.0721     -3.2134          10.5868    595.9571     -3.2134
          3      -1.8707     -3.1652    600.6152          -1.8707     -3.1652    609.5307
          (     610.8958     61.9800      0.4935 ) (     619.7958     61.9931      0.4927 )
   75     1     645.0000     -9.1699     -5.1769         653.8995     -9.1699     -5.1769
          2     -10.5868    587.0721      3.2134         -10.5868    595.9571      3.2134
          3      -1.8707      3.1652    600.6152          -1.8707      3.1652    609.5307
          (     610.8958     61.9800      0.4935 ) (     619.7958     61.9931      0.4927 )
   76     1     645.0000     -9.1699      5.1769         653.8995     -9.1699      5.1769
          2     -10.5868    587.0721     -3.2134         -10.5868    595.9571     -3.2134
          3       1.8707     -3.1652    600.6152           1.8707     -3.1652    609.5307
          (     610.8958     61.9800      0.4935 ) (     619.7958     61.9931      0.4927 )
   77     1     639.0733      6.1687      8.2523         647.9728      6.1687      8.2523
          2       7.1644    592.9123     14.0004           7.1644    601.7973     14.0004
          3       7.6692     11.8862    598.9286           7.6692     11.8862    607.8441
          (     610.3047     59.6969      0.2186 ) (     619.2047     59.7000      0.2184 )
   78     1     639.0733      6.1687     -8.2523         647.9728      6.1687     -8.2523
          2       7.1644    592.9123    -14.0004           7.1644    601.7973    -14.0004
          3      -7.6692    -11.8862    598.9286          -7.6692    -11.8862    607.8441
          (     610.3047     59.6969      0.2186 ) (     619.2047     59.7000      0.2184 )
   79     1     639.0733     -6.1687     -8.2523         647.9728     -6.1687     -8.2523
          2      -7.1644    592.9123     14.0004          -7.1644    601.7973     14.0004
          3      -7.6692     11.8862    598.9286          -7.6692     11.8862    607.8441
          (     610.3047     59.6969      0.2186 ) (     619.2047     59.7000      0.2184 )
   80     1     639.0733     -6.1687      8.2523         647.9728     -6.1687      8.2523
          2      -7.1644    592.9123    -14.0004          -7.1644    601.7973    -14.0004
          3       7.6692    -11.8862    598.9286           7.6692    -11.8862    607.8441
          (     610.3047     59.6969      0.2186 ) (     619.2047     59.7000      0.2184 )
   81     1     635.9004      8.2548    -10.1970         644.8000      8.2548    -10.1970
          2       7.8167    592.8020    -15.2048           7.8167    601.6870    -15.2048
          3      -6.9949    -12.9399    602.0358          -6.9949    -12.9399    610.9513
          (     610.2461     58.1572      0.1441 ) (     619.1461     58.1621      0.1439 )
   82     1     635.9004      8.2548     10.1970         644.8000      8.2548     10.1970
          2       7.8167    592.8020     15.2048           7.8167    601.6870     15.2048
          3       6.9949     12.9399    602.0358           6.9949     12.9399    610.9513
          (     610.2461     58.1572      0.1441 ) (     619.1461     58.1621      0.1439 )
   83     1     635.9004     -8.2548     10.1970         644.8000     -8.2548     10.1970
          2      -7.8167    592.8020    -15.2048          -7.8167    601.6870    -15.2048
          3       6.9949    -12.9399    602.0358           6.9949    -12.9399    610.9513
          (     610.2461     58.1572      0.1441 ) (     619.1461     58.1621      0.1439 )
   84     1     635.9004     -8.2548    -10.1970         644.8000     -8.2548    -10.1970
          2      -7.8167    592.8020     15.2048          -7.8167    601.6870     15.2048
          3      -6.9949     12.9399    602.0358          -6.9949     12.9399    610.9513
          (     610.2461     58.1572      0.1441 ) (     619.1461     58.1621      0.1439 )
```

The susceptibility's mean is -767.1. For a cell of 1385.2 Å³ that is -0.920×10⁻⁶ by volume, so the sample's own field adds −(8π/3) × (-0.920) = 7.70 ppm. Atom 1's tensor without that term has the diagonal -16.08, -16.25, 77.61, whose mean is 15.10. With the term, and averaged over like atoms, O1 has 22.80 ppm. Like atoms differ by at most 0.00 ppm before they are averaged.

| Site | σ₁₁ | σ₂₂ | σ₃₃ | Isotropic |
| --- | --- | --- | --- | --- |
| O1 | -42.5 | -39.0 | 149.9 | 22.8 |
| O2 | -40.7 | -37.6 | 154.5 | 25.4 |
| O3 | -41.6 | -30.3 | 153.3 | 27.1 |
| O4 | -44.8 | -39.6 | 156.5 | 24.0 |
| O5 | -42.3 | -37.9 | 151.0 | 23.6 |
| O6 | -44.1 | -34.5 | 159.2 | 26.9 |
| O7 | -40.3 | -33.1 | 160.0 | 28.9 |
| O8 | -45.6 | -40.7 | 157.0 | 23.6 |
| O9 | -42.4 | -39.2 | 152.9 | 23.8 |
| O10 | -43.5 | -32.4 | 155.1 | 26.4 |
| O11 | -38.5 | -30.0 | 154.0 | 28.5 |
| O12 | -40.7 | -29.7 | 152.6 | 27.4 |
| K1 | 1212.9 | 1219.2 | 1230.7 | 1220.9 |
| K2 | 1210.1 | 1220.0 | 1232.1 | 1220.7 |
| K3 | 1208.5 | 1215.5 | 1223.4 | 1215.8 |
| K4 | 1195.4 | 1200.5 | 1210.9 | 1202.2 |
| K5 | 1193.6 | 1198.9 | 1210.4 | 1201.0 |
| K6 | 1194.3 | 1198.0 | 1206.3 | 1199.5 |
| Se1 | 592.7 | 608.4 | 654.7 | 618.6 |
| Se2 | 590.3 | 613.7 | 650.0 | 618.0 |
| Se3 | 590.3 | 615.2 | 648.4 | 617.9 |

The coarser mesh makes the crystal repeat after at least 10.3 Å, with 2 k-points. On it r²SCAN-L's least direct gap is 5.17 eV. VASP's susceptibility, in 10⁻⁶ cm³ per mole of cells, and its tensors, in ppm, are:

```
Approximate magnetic susceptibility, vGv (10^-6 cm^3/mole)
     1       -774.408631          0.000000          0.000000
     2          0.000000       -763.655274          0.000000
     3          0.000000          0.000000       -765.643506

CSA tensor (J. Mason, Solid State Nucl. Magn. Reson. 2, 285 (1993))
  for chemical shielding  (including the isotropic core contribution)
  BDIR labels direction of applied magnetic field (i.e. B0)
  For BDIR==1, B0 along x-axis, etc.
  Induced field listed along cartesian directions for each BDIR
 ------------------------------------------------------------------------------------------
                 EXCLUDING G=0 CONTRIBUTION              INCLUDING G=0 CONTRIBUTION
 ------------------------------------------------------------------------------------------
  ion  BDIR            X           Y           Z                X           Y           Z
          (   iso_shield        span        skew ) (   iso_shield        span        skew )
 ------------------------------------------------------------------------------------------
    1     1      -0.6810     29.3717    -65.0166           8.1991     29.3717    -65.0166
          2      32.4577    -13.1307    -63.2664          32.4577     -4.2803    -63.2664
          3     -67.2354    -60.9828     81.6323         -67.2354    -60.9828     90.4800
          (      22.6069    192.3254      0.9171 ) (      31.4663    192.3294      0.9168 )
    2     1      -0.6810     29.3717     65.0166           8.1991     29.3717     65.0166
          2      32.4577    -13.1307     63.2664          32.4577     -4.2803     63.2664
          3      67.2354     60.9828     81.6323          67.2354     60.9828     90.4800
          (      22.6069    192.3254      0.9171 ) (      31.4663    192.3294      0.9168 )
    3     1      -0.6810    -29.3717     65.0166           8.1991    -29.3717     65.0166
          2     -32.4577    -13.1307    -63.2664         -32.4577     -4.2803    -63.2664
          3      67.2354    -60.9828     81.6323          67.2354    -60.9828     90.4800
          (      22.6069    192.3254      0.9171 ) (      31.4663    192.3294      0.9168 )
    4     1      -0.6810    -29.3717    -65.0166           8.1991    -29.3717    -65.0166
          2     -32.4577    -13.1307     63.2664         -32.4577     -4.2803     63.2664
          3     -67.2354     60.9828     81.6323         -67.2354     60.9828     90.4800
          (      22.6069    192.3254      0.9171 ) (      31.4663    192.3294      0.9168 )
    5     1      -4.4773     35.3204    -56.5596           4.4028     35.3204    -56.5596
          2      34.4079      7.1526    -77.4343          34.4079     16.0029    -77.4343
          3     -57.1726    -77.7854     72.8808         -57.1726    -77.7854     81.7286
          (      25.1854    197.2544      0.8755 ) (      34.0447    197.2575      0.8752 )
    6     1      -4.4773     35.3204     56.5596           4.4028     35.3204     56.5596
          2      34.4079      7.1526     77.4343          34.4079     16.0029     77.4343
          3      57.1726     77.7854     72.8808          57.1726     77.7854     81.7286
          (      25.1854    197.2544      0.8755 ) (      34.0447    197.2575      0.8752 )
    7     1      -4.4773    -35.3204     56.5596           4.4028    -35.3204     56.5596
          2     -34.4079      7.1526    -77.4343         -34.4079     16.0029    -77.4343
          3      57.1726    -77.7854     72.8808          57.1726    -77.7854     81.7286
          (      25.1854    197.2544      0.8755 ) (      34.0447    197.2575      0.8752 )
    8     1      -4.4773    -35.3204    -56.5596           4.4028    -35.3204    -56.5596
          2     -34.4079      7.1526     77.4343         -34.4079     16.0029     77.4343
          3     -57.1726     77.7854     72.8808         -57.1726     77.7854     81.7286
          (      25.1854    197.2544      0.8755 ) (      34.0447    197.2575      0.8752 )
    9     1       6.9673    -75.4132      5.2609          15.8474    -75.4132      5.2609
          2     -75.8951    108.4690    -17.8830         -75.8951    117.3193    -17.8830
          3       5.4495    -14.7180    -27.9527           5.4495    -14.7180    -19.1049
          (      29.1612    185.3904      0.9244 ) (      38.0206    185.3805      0.9246 )
   10     1       6.9673    -75.4132     -5.2609          15.8474    -75.4132     -5.2609
          2     -75.8951    108.4690     17.8830         -75.8951    117.3193     17.8830
          3      -5.4495     14.7180    -27.9527          -5.4495     14.7180    -19.1049
          (      29.1612    185.3904      0.9244 ) (      38.0206    185.3805      0.9246 )
   11     1       6.9673     75.4132     -5.2609          15.8474     75.4132     -5.2609
          2      75.8951    108.4690    -17.8830          75.8951    117.3193    -17.8830
          3      -5.4495    -14.7180    -27.9527          -5.4495    -14.7180    -19.1049
          (      29.1612    185.3904      0.9244 ) (      38.0206    185.3805      0.9246 )
   12     1       6.9673     75.4132      5.2609          15.8474     75.4132      5.2609
          2      75.8951    108.4690     17.8830          75.8951    117.3193     17.8830
          3       5.4495     14.7180    -27.9527           5.4495     14.7180    -19.1049
          (      29.1612    185.3904      0.9244 ) (      38.0206    185.3805      0.9246 )
   13     1     -22.9850     23.9916    -35.6911         -14.1049     23.9916    -35.6911
          2      23.7304     13.3711    -90.7268          23.7304     22.2214    -90.7268
          3     -36.9769    -89.9619     82.8221         -36.9769    -89.9619     91.6698
          (      24.4027    204.2116      0.8509 ) (      33.2621    204.2124      0.8506 )
   14     1     -22.9850     23.9916     35.6911         -14.1049     23.9916     35.6911
          2      23.7304     13.3711     90.7268          23.7304     22.2214     90.7268
          3      36.9769     89.9619     82.8221          36.9769     89.9619     91.6698
          (      24.4027    204.2116      0.8509 ) (      33.2621    204.2124      0.8506 )
   15     1     -22.9850    -23.9916     35.6911         -14.1049    -23.9916     35.6911
          2     -23.7304     13.3711    -90.7268         -23.7304     22.2214    -90.7268
          3      36.9769    -89.9619     82.8221          36.9769    -89.9619     91.6698
          (      24.4027    204.2116      0.8509 ) (      33.2621    204.2124      0.8506 )
   16     1     -22.9850    -23.9916    -35.6911         -14.1049    -23.9916    -35.6911
          2     -23.7304     13.3711     90.7268         -23.7304     22.2214     90.7268
          3     -36.9769     89.9619     82.8221         -36.9769     89.9619     91.6698
          (      24.4027    204.2116      0.8509 ) (      33.2621    204.2124      0.8506 )
   17     1       1.3402     32.5496     66.1401          10.2203     32.5496     66.1401
          2      34.0589     -8.9709     64.4203          34.0589     -0.1206     64.4203
          3      67.7629     63.1596     77.5806          67.7629     63.1596     86.4283
          (      23.3166    192.4088      0.9252 ) (      32.1760    192.4126      0.9249 )
   18     1       1.3402     32.5496    -66.1401          10.2203     32.5496    -66.1401
          2      34.0589     -8.9709    -64.4203          34.0589     -0.1206    -64.4203
          3     -67.7629    -63.1596     77.5806         -67.7629    -63.1596     86.4283
          (      23.3166    192.4088      0.9252 ) (      32.1760    192.4126      0.9249 )
   19     1       1.3402    -32.5496    -66.1401          10.2203    -32.5496    -66.1401
          2     -34.0589     -8.9709     64.4203         -34.0589     -0.1206     64.4203
          3     -67.7629     63.1596     77.5806         -67.7629     63.1596     86.4283
          (      23.3166    192.4088      0.9252 ) (      32.1760    192.4126      0.9249 )
   20     1       1.3402    -32.5496     66.1401          10.2203    -32.5496     66.1401
          2     -34.0589     -8.9709    -64.4203         -34.0589     -0.1206    -64.4203
          3      67.7629    -63.1596     77.5806          67.7629    -63.1596     86.4283
          (      23.3166    192.4088      0.9252 ) (      32.1760    192.4126      0.9249 )
   21     1     154.5275     11.6478     24.4771         163.4076     11.6478     24.4771
          2       8.2510    -48.3326      3.3952           8.2510    -39.4823      3.3952
          3      21.7570      5.4217    -32.9219          21.7570      5.4217    -24.0741
          (      24.4244    207.4462      0.8594 ) (      33.2837    207.4756      0.8595 )
   22     1     154.5275     11.6478    -24.4771         163.4076     11.6478    -24.4771
          2       8.2510    -48.3326     -3.3952           8.2510    -39.4823     -3.3952
          3     -21.7570     -5.4217    -32.9219         -21.7570     -5.4217    -24.0741
          (      24.4244    207.4462      0.8594 ) (      33.2837    207.4756      0.8595 )
   23     1     154.5275    -11.6478    -24.4771         163.4076    -11.6478    -24.4771
          2      -8.2510    -48.3326      3.3952          -8.2510    -39.4823      3.3952
          3     -21.7570      5.4217    -32.9219         -21.7570      5.4217    -24.0741
          (      24.4244    207.4462      0.8594 ) (      33.2837    207.4756      0.8595 )
   24     1     154.5275    -11.6478     24.4771         163.4076    -11.6478     24.4771
          2      -8.2510    -48.3326     -3.3952          -8.2510    -39.4823     -3.3952
          3      21.7570     -5.4217    -32.9219          21.7570     -5.4217    -24.0741
          (      24.4244    207.4462      0.8594 ) (      33.2837    207.4756      0.8595 )
   25     1     157.7186     12.0691     12.4777         166.5987     12.0691     12.4777
          2       7.7581    -44.6940      2.9323           7.7581    -35.8437      2.9323
          3       8.2615      2.4568    -34.3589           8.2615      2.4568    -25.5111
          (      26.2219    204.3964      0.8910 ) (      35.0813    204.4260      0.8910 )
   26     1     157.7186     12.0691    -12.4777         166.5987     12.0691    -12.4777
          2       7.7581    -44.6940     -2.9323           7.7581    -35.8437     -2.9323
          3      -8.2615     -2.4568    -34.3589          -8.2615     -2.4568    -25.5111
          (      26.2219    204.3964      0.8910 ) (      35.0813    204.4260      0.8910 )
   27     1     157.7186    -12.0691    -12.4777         166.5987    -12.0691    -12.4777
          2      -7.7581    -44.6940      2.9323          -7.7581    -35.8437      2.9323
          3      -8.2615      2.4568    -34.3589          -8.2615      2.4568    -25.5111
          (      26.2219    204.3964      0.8910 ) (      35.0813    204.4260      0.8910 )
   28     1     157.7186    -12.0691     12.4777         166.5987    -12.0691     12.4777
          2      -7.7581    -44.6940     -2.9323          -7.7581    -35.8437     -2.9323
          3       8.2615     -2.4568    -34.3589           8.2615     -2.4568    -25.5111
          (      26.2219    204.3964      0.8910 ) (      35.0813    204.4260      0.8910 )
   29     1     -20.8572     29.1586     40.8420         -11.9771     29.1586     40.8420
          2      27.4834     16.6006     90.2984          27.4834     25.4509     90.2984
          3      41.4234     91.3245     74.6280          41.4234     91.3245     83.4758
          (      23.4572    204.9511      0.8542 ) (      32.3166    204.9525      0.8539 )
   30     1     -20.8572     29.1586    -40.8420         -11.9771     29.1586    -40.8420
          2      27.4834     16.6006    -90.2984          27.4834     25.4509    -90.2984
          3     -41.4234    -91.3245     74.6280         -41.4234    -91.3245     83.4758
          (      23.4572    204.9511      0.8542 ) (      32.3166    204.9525      0.8539 )
   31     1     -20.8572    -29.1586    -40.8420         -11.9771    -29.1586    -40.8420
          2     -27.4834     16.6006     90.2984         -27.4834     25.4509     90.2984
          3     -41.4234     91.3245     74.6280         -41.4234     91.3245     83.4758
          (      23.4572    204.9511      0.8542 ) (      32.3166    204.9525      0.8539 )
   32     1     -20.8572    -29.1586     40.8420         -11.9771    -29.1586     40.8420
          2     -27.4834     16.6006    -90.2984         -27.4834     25.4509    -90.2984
          3      41.4234    -91.3245     74.6280          41.4234    -91.3245     83.4758
          (      23.4572    204.9511      0.8542 ) (      32.3166    204.9525      0.8539 )
   33     1     -15.1579     24.9108     47.2410          -6.2778     24.9108     47.2410
          2      27.0095     -4.4477     78.0187          27.0095      4.4026     78.0187
          3      49.8726     75.2146     90.3605          49.8726     75.2146     99.2082
          (      23.5849    198.4637      0.8600 ) (      32.4443    198.4654      0.8598 )
   34     1     -15.1579     24.9108    -47.2410          -6.2778     24.9108    -47.2410
          2      27.0095     -4.4477    -78.0187          27.0095      4.4026    -78.0187
          3     -49.8726    -75.2146     90.3605         -49.8726    -75.2146     99.2082
          (      23.5849    198.4637      0.8600 ) (      32.4443    198.4654      0.8598 )
   35     1     -15.1579    -24.9108    -47.2410          -6.2778    -24.9108    -47.2410
          2     -27.0095     -4.4477     78.0187         -27.0095      4.4026     78.0187
          3     -49.8726     75.2146     90.3605         -49.8726     75.2146     99.2082
          (      23.5849    198.4637      0.8600 ) (      32.4443    198.4654      0.8598 )
   36     1     -15.1579    -24.9108     47.2410          -6.2778    -24.9108     47.2410
          2     -27.0095     -4.4477    -78.0187         -27.0095      4.4026    -78.0187
          3      49.8726    -75.2146     90.3605          49.8726    -75.2146     99.2082
          (      23.5849    198.4637      0.8600 ) (      32.4443    198.4654      0.8598 )
   37     1     149.1050     15.1595    -29.5303         157.9851     15.1595    -29.5303
          2      10.6588    -46.9263     -5.6036          10.6588    -38.0760     -5.6036
          3     -24.2040     -6.4293    -30.5870         -24.2040     -6.4293    -21.7392
          (      23.8639    202.9628      0.8460 ) (      32.7233    202.9920      0.8460 )
   38     1     149.1050     15.1595     29.5303         157.9851     15.1595     29.5303
          2      10.6588    -46.9263      5.6036          10.6588    -38.0760      5.6036
          3      24.2040      6.4293    -30.5870          24.2040      6.4293    -21.7392
          (      23.8639    202.9628      0.8460 ) (      32.7233    202.9920      0.8460 )
   39     1     149.1050    -15.1595     29.5303         157.9851    -15.1595     29.5303
          2     -10.6588    -46.9263     -5.6036         -10.6588    -38.0760     -5.6036
          3      24.2040     -6.4293    -30.5870          24.2040     -6.4293    -21.7392
          (      23.8639    202.9628      0.8460 ) (      32.7233    202.9920      0.8460 )
   40     1     149.1050    -15.1595    -29.5303         157.9851    -15.1595    -29.5303
          2     -10.6588    -46.9263      5.6036         -10.6588    -38.0760      5.6036
          3     -24.2040      6.4293    -30.5870         -24.2040      6.4293    -21.7392
          (      23.8639    202.9628      0.8460 ) (      32.7233    202.9920      0.8460 )
   41     1      11.9730    -76.9093      0.8558          20.8531    -76.9093      0.8558
          2     -77.9032    108.8652      3.1685         -77.9032    117.7155      3.1685
          3       0.0983      3.0451    -29.3627           0.0983      3.0451    -20.5149
          (      30.4919    183.9809      0.9551 ) (      39.3513    183.9734      0.9552 )
   42     1      11.9730    -76.9093     -0.8558          20.8531    -76.9093     -0.8558
          2     -77.9032    108.8652     -3.1685         -77.9032    117.7155     -3.1685
          3      -0.0983     -3.0451    -29.3627          -0.0983     -3.0451    -20.5149
          (      30.4919    183.9809      0.9551 ) (      39.3513    183.9734      0.9552 )
   43     1      11.9730     76.9093     -0.8558          20.8531     76.9093     -0.8558
          2      77.9032    108.8652      3.1685          77.9032    117.7155      3.1685
          3      -0.0983      3.0451    -29.3627          -0.0983      3.0451    -20.5149
          (      30.4919    183.9809      0.9551 ) (      39.3513    183.9734      0.9552 )
   44     1      11.9730     76.9093      0.8558          20.8531     76.9093      0.8558
          2      77.9032    108.8652     -3.1685          77.9032    117.7155     -3.1685
          3       0.0983     -3.0451    -29.3627           0.0983     -3.0451    -20.5149
          (      30.4919    183.9809      0.9551 ) (      39.3513    183.9734      0.9552 )
   45     1       7.9144    -75.5604     -6.2670          16.7945    -75.5604     -6.2670
          2     -76.3762    106.7887     16.3925         -76.3762    115.6390     16.3925
          3      -5.5617     13.7355    -27.7975          -5.5617     13.7355    -18.9497
          (      28.9685    183.5372      0.9385 ) (      37.8279    183.5253      0.9387 )
   46     1       7.9144    -75.5604      6.2670          16.7945    -75.5604      6.2670
          2     -76.3762    106.7887    -16.3925         -76.3762    115.6390    -16.3925
          3       5.5617    -13.7355    -27.7975           5.5617    -13.7355    -18.9497
          (      28.9685    183.5372      0.9385 ) (      37.8279    183.5253      0.9387 )
   47     1       7.9144     75.5604      6.2670          16.7945     75.5604      6.2670
          2      76.3762    106.7887     16.3925          76.3762    115.6390     16.3925
          3       5.5617     13.7355    -27.7975           5.5617     13.7355    -18.9497
          (      28.9685    183.5372      0.9385 ) (      37.8279    183.5253      0.9387 )
   48     1       7.9144     75.5604     -6.2670          16.7945     75.5604     -6.2670
          2      76.3762    106.7887    -16.3925          76.3762    115.6390    -16.3925
          3      -5.5617    -13.7355    -27.7975          -5.5617    -13.7355    -18.9497
          (      28.9685    183.5372      0.9385 ) (      37.8279    183.5253      0.9387 )
   49     1    1230.7185     -2.3129     -1.7217        1239.5986     -2.3129     -1.7217
          2      -3.7306   1206.6626      2.5457          -3.7306   1215.5129      2.5457
          3      -1.1252      1.3583   1212.6551          -1.1252      1.3583   1221.5028
          (    1216.6787     25.4136      0.4379 ) (    1225.5381     25.4425      0.4387 )
   50     1    1230.7185     -2.3129      1.7217        1239.5986     -2.3129      1.7217
          2      -3.7306   1206.6626     -2.5457          -3.7306   1215.5129     -2.5457
          3       1.1252     -1.3583   1212.6551           1.1252     -1.3583   1221.5028
          (    1216.6787     25.4136      0.4379 ) (    1225.5381     25.4425      0.4387 )
   51     1    1230.7185      2.3129      1.7217        1239.5986      2.3129      1.7217
          2       3.7306   1206.6626      2.5457           3.7306   1215.5129      2.5457
          3       1.1252      1.3583   1212.6551           1.1252      1.3583   1221.5028
          (    1216.6787     25.4136      0.4379 ) (    1225.5381     25.4425      0.4387 )
   52     1    1230.7185      2.3129     -1.7217        1239.5986      2.3129     -1.7217
          2       3.7306   1206.6626     -2.5457           3.7306   1215.5129     -2.5457
          3      -1.1252     -1.3583   1212.6551          -1.1252     -1.3583   1221.5028
          (    1216.6787     25.4136      0.4379 ) (    1225.5381     25.4425      0.4387 )
   53     1    1230.5202     -0.5937      4.2126        1239.4003     -0.5937      4.2126
          2      -2.3909   1204.3406     -2.8457          -2.3909   1213.1909     -2.8457
          3       3.6780     -4.5936   1214.0716           3.6780     -4.5936   1222.9193
          (    1216.3108     28.5316      0.2178 ) (    1225.1702     28.5596      0.2186 )
   54     1    1230.5202     -0.5937     -4.2126        1239.4003     -0.5937     -4.2126
          2      -2.3909   1204.3406      2.8457          -2.3909   1213.1909      2.8457
          3      -3.6780      4.5936   1214.0716          -3.6780      4.5936   1222.9193
          (    1216.3108     28.5316      0.2178 ) (    1225.1702     28.5596      0.2186 )
   55     1    1230.5202      0.5937     -4.2126        1239.4003      0.5937     -4.2126
          2       2.3909   1204.3406     -2.8457           2.3909   1213.1909     -2.8457
          3      -3.6780     -4.5936   1214.0716          -3.6780     -4.5936   1222.9193
          (    1216.3108     28.5316      0.2178 ) (    1225.1702     28.5596      0.2186 )
   56     1    1230.5202      0.5937      4.2126        1239.4003      0.5937      4.2126
          2       2.3909   1204.3406      2.8457           2.3909   1213.1909      2.8457
          3       3.6780      4.5936   1214.0716           3.6780      4.5936   1222.9193
          (    1216.3108     28.5316      0.2178 ) (    1225.1702     28.5596      0.2186 )
   57     1    1222.7486     -0.9331     -2.4033        1231.6287     -0.9331     -2.4033
          2      -2.8884   1201.8130      0.2834          -2.8884   1210.6633      0.2834
          3      -2.5472      3.1944   1209.6972          -2.5472      3.1944   1218.5450
          (    1211.4196     22.0698      0.2641 ) (    1220.2790     22.0981      0.2652 )
   58     1    1222.7486     -0.9331      2.4033        1231.6287     -0.9331      2.4033
          2      -2.8884   1201.8130     -0.2834          -2.8884   1210.6633     -0.2834
          3       2.5472     -3.1944   1209.6972           2.5472     -3.1944   1218.5450
          (    1211.4196     22.0698      0.2641 ) (    1220.2790     22.0981      0.2652 )
   59     1    1222.7486      0.9331      2.4033        1231.6287      0.9331      2.4033
          2       2.8884   1201.8130      0.2834           2.8884   1210.6633      0.2834
          3       2.5472      3.1944   1209.6972           2.5472      3.1944   1218.5450
          (    1211.4196     22.0698      0.2641 ) (    1220.2790     22.0981      0.2652 )
   60     1    1222.7486      0.9331     -2.4033        1231.6287      0.9331     -2.4033
          2       2.8884   1201.8130     -0.2834           2.8884   1210.6633     -0.2834
          3      -2.5472     -3.1944   1209.6972          -2.5472     -3.1944   1218.5450
          (    1211.4196     22.0698      0.2641 ) (    1220.2790     22.0981      0.2652 )
   61     1    1208.5012      2.7265      2.4858        1217.3813      2.7265      2.4858
          2       1.8511   1196.2599     -3.3856           1.8511   1205.1102     -3.3856
          3       5.0192      0.4853   1195.4416           5.0192      0.4853   1204.2894
          (    1200.0676     16.6591      0.4900 ) (    1208.9270     16.6859      0.4910 )
   62     1    1208.5012      2.7265     -2.4858        1217.3813      2.7265     -2.4858
          2       1.8511   1196.2599      3.3856           1.8511   1205.1102      3.3856
          3      -5.0192     -0.4853   1195.4416          -5.0192     -0.4853   1204.2894
          (    1200.0676     16.6591      0.4900 ) (    1208.9270     16.6859      0.4910 )
   63     1    1208.5012     -2.7265     -2.4858        1217.3813     -2.7265     -2.4858
          2      -1.8511   1196.2599     -3.3856          -1.8511   1205.1102     -3.3856
          3      -5.0192      0.4853   1195.4416          -5.0192      0.4853   1204.2894
          (    1200.0676     16.6591      0.4900 ) (    1208.9270     16.6859      0.4910 )
   64     1    1208.5012     -2.7265      2.4858        1217.3813     -2.7265      2.4858
          2      -1.8511   1196.2599      3.3856          -1.8511   1205.1102      3.3856
          3       5.0192     -0.4853   1195.4416           5.0192     -0.4853   1204.2894
          (    1200.0676     16.6591      0.4900 ) (    1208.9270     16.6859      0.4910 )
   65     1    1209.5478      1.6126      0.3858        1218.4279      1.6126      0.3858
          2       1.3674   1195.9804      2.0536           1.3674   1204.8307      2.0536
          3      -1.7961     -1.0163   1193.0871          -1.7961     -1.0163   1201.9349
          (    1199.5384     16.7939      0.6428 ) (    1208.3978     16.8256      0.6432 )
   66     1    1209.5478      1.6126     -0.3858        1218.4279      1.6126     -0.3858
          2       1.3674   1195.9804     -2.0536           1.3674   1204.8307     -2.0536
          3       1.7961      1.0163   1193.0871           1.7961      1.0163   1201.9349
          (    1199.5384     16.7939      0.6428 ) (    1208.3978     16.8256      0.6432 )
   67     1    1209.5478     -1.6126     -0.3858        1218.4279     -1.6126     -0.3858
          2      -1.3674   1195.9804      2.0536          -1.3674   1204.8307      2.0536
          3       1.7961     -1.0163   1193.0871           1.7961     -1.0163   1201.9349
          (    1199.5384     16.7939      0.6428 ) (    1208.3978     16.8256      0.6432 )
   68     1    1209.5478     -1.6126      0.3858        1218.4279     -1.6126      0.3858
          2      -1.3674   1195.9804     -2.0536          -1.3674   1204.8307     -2.0536
          3      -1.7961      1.0163   1193.0871          -1.7961      1.0163   1201.9349
          (    1199.5384     16.7939      0.6428 ) (    1208.3978     16.8256      0.6432 )
   69     1    1205.5180      2.2985     -1.4186        1214.3981      2.2985     -1.4186
          2       1.5624   1193.5868      0.0754           1.5624   1202.4371      0.0754
          3      -1.8484     -1.0707   1194.3805          -1.8484     -1.0707   1203.2282
          (    1197.8284     12.8454      0.8483 ) (    1206.6878     12.8735      0.8489 )
   70     1    1205.5180      2.2985      1.4186        1214.3981      2.2985      1.4186
          2       1.5624   1193.5868     -0.0754           1.5624   1202.4371     -0.0754
          3       1.8484      1.0707   1194.3805           1.8484      1.0707   1203.2282
          (    1197.8284     12.8454      0.8483 ) (    1206.6878     12.8735      0.8489 )
   71     1    1205.5180     -2.2985      1.4186        1214.3981     -2.2985      1.4186
          2      -1.5624   1193.5868      0.0754          -1.5624   1202.4371      0.0754
          3       1.8484     -1.0707   1194.3805           1.8484     -1.0707   1203.2282
          (    1197.8284     12.8454      0.8483 ) (    1206.6878     12.8735      0.8489 )
   72     1    1205.5180     -2.2985     -1.4186        1214.3981     -2.2985     -1.4186
          2      -1.5624   1193.5868     -0.0754          -1.5624   1202.4371     -0.0754
          3      -1.8484      1.0707   1194.3805          -1.8484      1.0707   1203.2282
          (    1197.8284     12.8454      0.8483 ) (    1206.6878     12.8735      0.8489 )
   73     1     647.7143     10.6684      3.9454         656.5944     10.6684      3.9454
          2       7.9772    589.2315      3.4126           7.9772    598.0818      3.4126
          3       1.3743      2.6168    598.2751           1.3743      2.6168    607.1229
          (     611.7403     62.1743      0.6296 ) (     620.5997     62.2028      0.6299 )
   74     1     647.7143     10.6684     -3.9454         656.5944     10.6684     -3.9454
          2       7.9772    589.2315     -3.4126           7.9772    598.0818     -3.4126
          3      -1.3743     -2.6168    598.2751          -1.3743     -2.6168    607.1229
          (     611.7403     62.1743      0.6296 ) (     620.5997     62.2028      0.6299 )
   75     1     647.7143    -10.6684     -3.9454         656.5944    -10.6684     -3.9454
          2      -7.9772    589.2315      3.4126          -7.9772    598.0818      3.4126
          3      -1.3743      2.6168    598.2751          -1.3743      2.6168    607.1229
          (     611.7403     62.1743      0.6296 ) (     620.5997     62.2028      0.6299 )
   76     1     647.7143    -10.6684      3.9454         656.5944    -10.6684      3.9454
          2      -7.9772    589.2315     -3.4126          -7.9772    598.0818     -3.4126
          3       1.3743     -2.6168    598.2751           1.3743     -2.6168    607.1229
          (     611.7403     62.1743      0.6296 ) (     620.5997     62.2028      0.6299 )
   77     1     640.0076      7.1343      8.4117         648.8877      7.1343      8.4117
          2       4.3731    594.6867     13.6212           4.3731    603.5370     13.6212
          3       8.3543     12.1816    596.3689           8.3543     12.1816    605.2166
          (     610.3544     60.4183      0.2393 ) (     619.2138     60.4468      0.2396 )
   78     1     640.0076      7.1343     -8.4117         648.8877      7.1343     -8.4117
          2       4.3731    594.6867    -13.6212           4.3731    603.5370    -13.6212
          3      -8.3543    -12.1816    596.3689          -8.3543    -12.1816    605.2166
          (     610.3544     60.4183      0.2393 ) (     619.2138     60.4468      0.2396 )
   79     1     640.0076     -7.1343     -8.4117         648.8877     -7.1343     -8.4117
          2      -4.3731    594.6867     13.6212          -4.3731    603.5370     13.6212
          3      -8.3543     12.1816    596.3689          -8.3543     12.1816    605.2166
          (     610.3544     60.4183      0.2393 ) (     619.2138     60.4468      0.2396 )
   80     1     640.0076     -7.1343      8.4117         648.8877     -7.1343      8.4117
          2      -4.3731    594.6867    -13.6212          -4.3731    603.5370    -13.6212
          3       8.3543    -12.1816    596.3689           8.3543    -12.1816    605.2166
          (     610.3544     60.4183      0.2393 ) (     619.2138     60.4468      0.2396 )
   81     1     637.7752      9.6362     -9.2222         646.6553      9.6362     -9.2222
          2       5.4408    594.1821    -14.9202           5.4408    603.0324    -14.9202
          3      -6.6019    -12.4155    599.4638          -6.6019    -12.4155    608.3115
          (     610.4737     58.7420      0.1826 ) (     619.3331     58.7693      0.1829 )
   82     1     637.7752      9.6362      9.2222         646.6553      9.6362      9.2222
          2       5.4408    594.1821     14.9202           5.4408    603.0324     14.9202
          3       6.6019     12.4155    599.4638           6.6019     12.4155    608.3115
          (     610.4737     58.7420      0.1826 ) (     619.3331     58.7693      0.1829 )
   83     1     637.7752     -9.6362      9.2222         646.6553     -9.6362      9.2222
          2      -5.4408    594.1821    -14.9202          -5.4408    603.0324    -14.9202
          3       6.6019    -12.4155    599.4638           6.6019    -12.4155    608.3115
          (     610.4737     58.7420      0.1826 ) (     619.3331     58.7693      0.1829 )
   84     1     637.7752     -9.6362     -9.2222         646.6553     -9.6362     -9.2222
          2      -5.4408    594.1821     14.9202          -5.4408    603.0324     14.9202
          3      -6.6019     12.4155    599.4638          -6.6019     12.4155    608.3115
          (     610.4737     58.7420      0.1826 ) (     619.3331     58.7693      0.1829 )
```

The susceptibility's mean is -767.9. For a cell of 1385.2 Å³ that is -0.921×10⁻⁶ by volume, so the sample's own field adds −(8π/3) × (-0.921) = 7.71 ppm. Atom 1's tensor without that term has the diagonal -0.68, -13.13, 81.63, whose mean is 22.61. With the term, and averaged over like atoms, O1 has 30.32 ppm. Like atoms differ by at most 0.00 ppm before they are averaged.

| Site | σ₁₁ | σ₂₂ | σ₃₃ | Isotropic |
| --- | --- | --- | --- | --- |
| O1 | -36.5 | -28.4 | 155.9 | 30.3 |
| O2 | -37.0 | -24.6 | 160.3 | 32.9 |
| O3 | -27.2 | -20.3 | 158.1 | 36.9 |
| O4 | -41.1 | -25.7 | 163.2 | 32.1 |
| O5 | -35.5 | -28.3 | 156.9 | 31.0 |
| O6 | -41.9 | -27.3 | 165.6 | 32.1 |
| O7 | -38.0 | -26.8 | 166.5 | 33.9 |
| O8 | -42.2 | -27.1 | 162.8 | 31.2 |
| O9 | -39.5 | -25.5 | 159.0 | 31.3 |
| O10 | -41.3 | -25.7 | 161.7 | 31.6 |
| O11 | -24.5 | -20.4 | 159.5 | 38.2 |
| O12 | -26.4 | -20.7 | 157.1 | 36.7 |
| K1 | 1213.5 | 1220.7 | 1239.0 | 1224.4 |
| K2 | 1210.8 | 1221.9 | 1239.4 | 1224.0 |
| K3 | 1209.0 | 1217.2 | 1231.2 | 1219.1 |
| K4 | 1200.8 | 1205.0 | 1217.5 | 1207.8 |
| K5 | 1200.6 | 1203.6 | 1217.5 | 1207.3 |
| K6 | 1200.9 | 1201.9 | 1213.8 | 1205.5 |
| Se1 | 594.9 | 606.4 | 657.1 | 619.5 |
| Se2 | 590.2 | 613.2 | 650.7 | 618.1 |
| Se3 | 590.6 | 614.6 | 649.4 | 618.2 |

| Site | Atoms | Isotropic shielding (ppm) | Span (ppm) | Skew |
| --- | --- | --- | --- | --- |
| O1 | 4 | 22.8 ± 7.5 | 192.5 ± 0.1 | +0.96 |
| O2 | 4 | 25.4 ± 7.5 | 195.2 ± 2.1 | +0.97 |
| O3 | 4 | 27.1 ± 9.8 | 195.0 ± 9.6 | +0.88 |
| O4 | 4 | 24.0 ± 8.1 | 201.3 ± 2.9 | +0.95 |
| O5 | 4 | 23.6 ± 7.4 | 193.3 ± 0.9 | +0.95 |
| O6 | 4 | 26.9 ± 5.3 | 203.3 ± 4.3 | +0.91 |
| O7 | 4 | 28.9 ± 5.1 | 200.4 ± 4.1 | +0.93 |
| O8 | 4 | 23.6 ± 7.6 | 202.5 ± 2.4 | +0.95 |
| O9 | 4 | 23.8 ± 7.5 | 195.3 ± 3.1 | +0.97 |
| O10 | 4 | 26.4 ± 5.2 | 198.7 ± 4.4 | +0.89 |
| O11 | 4 | 28.5 ± 9.7 | 192.6 ± 8.6 | +0.91 |
| O12 | 4 | 27.4 ± 9.3 | 193.3 ± 9.8 | +0.89 |
| K1 | 4 | 1220.9 ± 3.5 | 17.8 ± 7.7 | +0.29 |
| K2 | 4 | 1220.7 ± 3.3 | 22.0 ± 6.6 | +0.09 |
| K3 | 4 | 1215.8 ± 3.3 | 14.9 ± 7.3 | +0.06 |
| K4 | 4 | 1202.2 ± 5.5 | 15.5 ± 1.3 | +0.34 |
| K5 | 4 | 1201.0 ± 6.3 | 16.8 ± <0.1 | +0.37 |
| K6 | 4 | 1199.5 ± 6.0 | 12.0 ± 1.0 | +0.39 |
| Se1 | 4 | 618.6 ± 0.9 | 62.0 ± 0.3 | +0.49 |
| Se2 | 4 | 618.0 ± 0.1 | 59.7 ± 0.8 | +0.22 |
| Se3 | 4 | 617.9 ± 0.2 | 58.2 ± 0.6 | +0.14 |

### Ag2Se, a competing phase

It has no shieldings, since it has next to no gap in r²SCAN.

### Shifts

O's mean shielding in K2SeO4 is 25.7 ppm, so O1 has a shift of 25.7 − (36.4) = -10.7 ppm. The others follow in the same way.

| Element | Reference | Its mean shielding (ppm) |
| --- | --- | --- |
| O | K2SeO4 | 25.7 |
| K | K2SeO4 | 1210.0 |
| Se | K2SeO4 | 618.2 |

| Phase | Site | Reference | Shift (ppm) |
| --- | --- | --- | --- |
| F2-1 | O1 | K2SeO4 | -10.7 ± 11.7 |
| F2-1 | O2 | K2SeO4 | -23.9 ± 8.1 |
| F2-1 | O3 | K2SeO4 | +28.3 ± 9.7 |
| F2-1 | O4 | K2SeO4 | +12.8 ± 7.7 |
| F2-1 | O5 | K2SeO4 | -23.8 ± 6.9 |
| F2-1 | O6 | K2SeO4 | +37.4 ± 7.7 |
| F2-1 | O7 | K2SeO4 | +37.3 ± 7.8 |
| F2-1 | O8 | K2SeO4 | +12.5 ± 7.7 |
| F2-1 | O9 | K2SeO4 | -23.7 ± 6.9 |
| F2-1 | O10 | K2SeO4 | +28.4 ± 9.7 |
| F2-1 | O11 | K2SeO4 | -10.3 ± 11.8 |
| F2-1 | O12 | K2SeO4 | -23.8 ± 8.1 |
| F2-1 | O13 | K2SeO4 | +21.4 ± 7.5 |
| F2-1 | O14 | K2SeO4 | +26.0 ± 7.7 |
| F2-1 | O15 | K2SeO4 | +21.0 ± 7.3 |
| F2-1 | O16 | K2SeO4 | +21.1 ± 7.3 |
| F2-1 | O17 | K2SeO4 | +21.5 ± 7.5 |
| F2-1 | O18 | K2SeO4 | +26.1 ± 7.7 |
| K2SeO4 | O1 | K2SeO4 | +2.9 ± <0.1 |
| K2SeO4 | O2 | K2SeO4 | +0.3 ± <0.1 |
| K2SeO4 | O3 | K2SeO4 | -1.4 ± 2.3 |
| K2SeO4 | O4 | K2SeO4 | +1.6 ± 0.6 |
| K2SeO4 | O5 | K2SeO4 | +2.1 ± 0.1 |
| K2SeO4 | O6 | K2SeO4 | -1.2 ± 2.2 |
| K2SeO4 | O7 | K2SeO4 | -3.2 ± 2.4 |
| K2SeO4 | O8 | K2SeO4 | +2.1 ± 0.1 |
| K2SeO4 | O9 | K2SeO4 | +1.9 ± <0.1 |
| K2SeO4 | O10 | K2SeO4 | -0.7 ± 2.3 |
| K2SeO4 | O11 | K2SeO4 | -2.8 ± 2.2 |
| K2SeO4 | O12 | K2SeO4 | -1.7 ± 1.8 |
| F2-1 | K1 | K2SeO4 | +39.7 ± 4.9 |
| F2-1 | K2 | K2SeO4 | +27.7 ± 4.6 |
| F2-1 | K3 | K2SeO4 | +29.5 ± 4.8 |
| F2-1 | K4 | K2SeO4 | +48.4 ± 4.8 |
| F2-1 | K5 | K2SeO4 | +27.6 ± 4.6 |
| F2-1 | K6 | K2SeO4 | +39.7 ± 4.9 |
| F2-1 | K7 | K2SeO4 | +29.7 ± 4.6 |
| F2-1 | K8 | K2SeO4 | +29.6 ± 4.8 |
| F2-1 | K9 | K2SeO4 | +29.6 ± 4.6 |
| K2SeO4 | K1 | K2SeO4 | -10.9 ± 1.2 |
| K2SeO4 | K2 | K2SeO4 | -10.7 ± 1.4 |
| K2SeO4 | K3 | K2SeO4 | -5.8 ± 1.3 |
| K2SeO4 | K4 | K2SeO4 | +7.8 ± 0.9 |
| K2SeO4 | K5 | K2SeO4 | +9.0 ± 1.6 |
| K2SeO4 | K6 | K2SeO4 | +10.5 ± 1.4 |
| F2-1 | Se1 | K2SeO4 | +249.9 ± 2.8 |
| F2-1 | Se2 | K2SeO4 | +242.1 ± 0.3 |
| F2-1 | Se3 | K2SeO4 | +242.2 ± 0.3 |
| F2-1 | Se4 | K2SeO4 | +250.2 ± 2.8 |
| F2-1 | Se5 | K2SeO4 | +214.6 ± 0.7 |
| F2-1 | Se6 | K2SeO4 | +215.0 ± 0.7 |
| K2SeO4 | Se1 | K2SeO4 | -0.4 ± 0.5 |
| K2SeO4 | Se2 | K2SeO4 | +0.2 ± 0.3 |
| K2SeO4 | Se3 | K2SeO4 | +0.2 ± 0.1 |

### Pictures

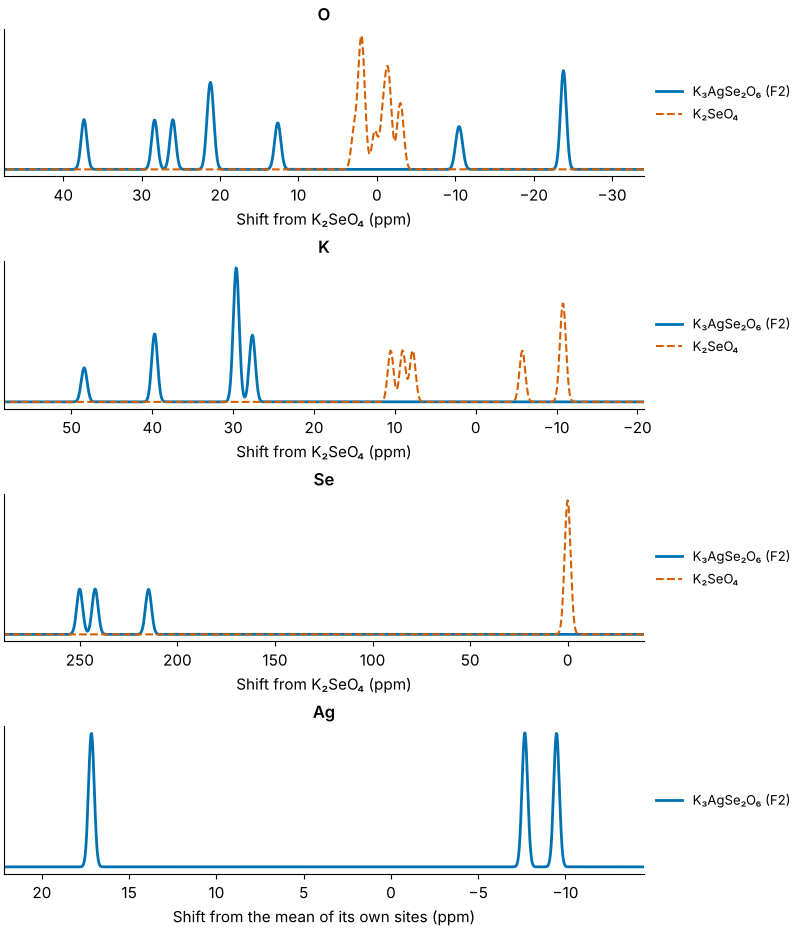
The isotropic NMR lines of K3AgSe2O6 (F2) and of its competing phases, as fast spinning would leave them, in r²SCAN-L. Areas follow the numbers of atoms. The widths are only for drawing, and quadrupolar shifts and broadening are left out.

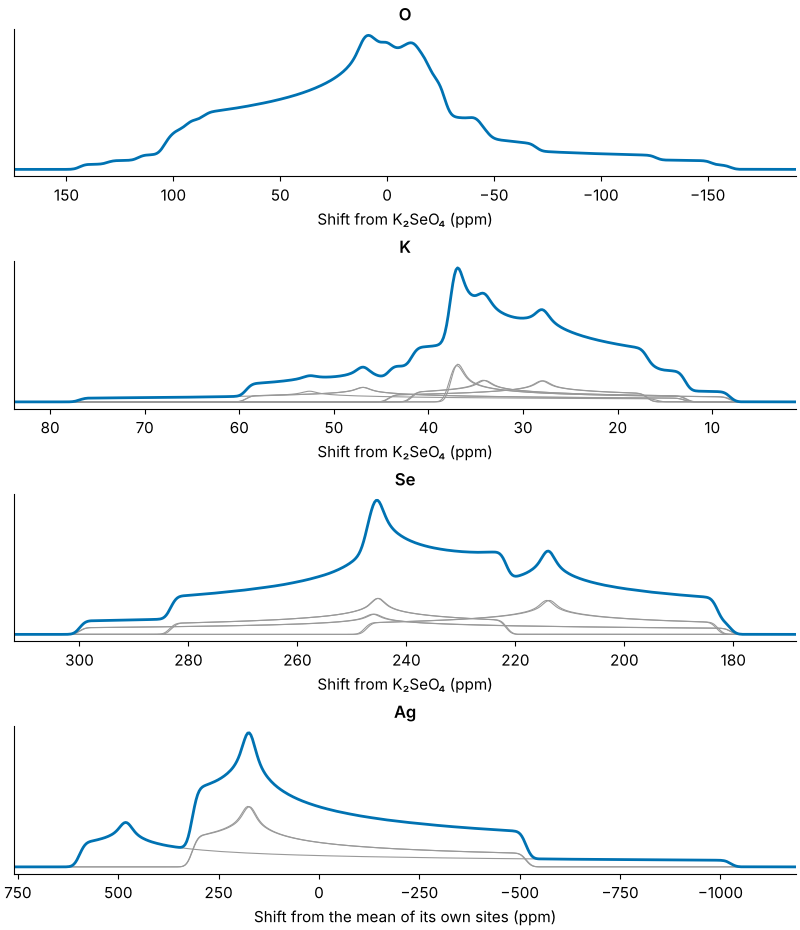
The lines of a powder of K3AgSe2O6 (F2-1) at rest, from the shieldings' anisotropy alone. Thick lines are the sums, and thin ones single sites. Quadrupolar and dipolar broadening are left out.

### Wall times

Each is the whole time from the start to the converged result. Like runs can differ several times over from one machine to another.

```
VASP, r²SCAN-L, NMR shieldings, K3AgSe2O6 (F2-1), 36 atoms, 600 eV, 9 k-points: 81.5 min on 60 virtual CPU cores (Intel(R) Xeon(R) Processor)
VASP, r²SCAN-L, NMR shieldings, K3AgSe2O6 (F2-1), 36 atoms, 600 eV, 6 k-points: 29.9 min on 60 virtual CPU cores (Intel(R) Xeon(R) Processor)
VASP, r²SCAN-L, NMR shieldings, K2SeO4, 84 atoms, 600 eV, 6 k-points: 220.8 min on 60 virtual CPU cores (Intel(R) Xeon(R) Processor)
VASP, r²SCAN-L, NMR shieldings, K2SeO4, 84 atoms, 600 eV, 2 k-points: 107.3 min on 60 virtual CPU cores (Intel(R) Xeon(R) Processor)
```

## Field gradients at the nuclei of K3AgSe2O6, polymorph F2

A nucleus with a spin above 1/2 isn't spherical, so its energy depends on its direction in the gradient of the electric field at its site. That gradient is a traceless tensor, zero at a cubic site, and comes mostly from the atom's own p and d electrons close to the nucleus. It is therefore a sensitive mark of how a site is bonded. Its principal values are ordered so that |Vxx| ≤ |Vyy| ≤ |Vzz|, and it is described by Vzz and the asymmetry η = |Vxx − Vyy|/|Vzz|. The sign of Vzz means little where η is near 1.

VASP finds the tensor from the all-electron density that the PAW method rebuilds inside each atom. The structures are held as they were relaxed in r²SCAN+rVV10, and the dispersion term, which hardly touches the density, is left out here. Each run is made in r²SCAN and again in LAK, a meta-GGA of another design, and the difference is the error bar. Each functional has its own zero of total energy, so the two energies can't be compared. The bar shows how far a value hangs on the functional, and leaves out the error of the structure, vibrations and spin–orbit coupling. Like atoms' values are averaged. A gradient under 0.005×10²¹ V/m² is within the numerical noise, and gets no η or coupling.

The coupling C_Q = eQVzz/h sets the levels of H = h C_Q [3Iz² − I(I + 1) + η(Ix² − Iy²)]/(4I(2I − 1)), whose transitions in no magnetic field are the lines of quadrupole resonance. Nuclear constants, which are inputs: ¹⁷O, spin 5/2, Q = -25.6 mb; ³⁹K, spin 3/2, Q = 60.3 mb. The usual NMR nuclei of Se, Ag have no quadrupole moment, so their gradients split no NMR line.

Ordering of polymorph F2: F2-1, P1, 36 atoms, standing for orderings with 100% of the polymorph's weight at 300 K. Taken as metals: Ag2Se. Within 0.1 Å F2-1 has the symmetry P-1, so small splittings between sites which that makes alike may be left over from the relaxation.

For reference, K2SeO4 and Ag2Se are relaxed in the same way and put through the same calculation. They made up the lowest mixture of competing phases at 0 K in the learned potential of the structure search. DFT may favour another mixture, so a sample that split could hold other phases, with other spectra.

### K3AgSe2O6, polymorph F2, ordering F2-1

Within 0.02 Å its space group is P1, and its cell of 36 atoms has these vectors in Å, which fix x, y and z: a₁ = (5.7834, 0.0046, -0.0028); a₂ = (0.6528, 7.0501, 0.0096); a₃ = (2.2259, 0.1828, 15.3333). Each atom's number in VASP's tables for this cell (a supercell has its own), its site and its fractional coordinates are:

(This output is printed above, under “NMR shieldings of K3AgSe2O6, polymorph F2”.)

(This table is printed above, under “NMR shieldings of K3AgSe2O6, polymorph F2”.)

The main run is in r²SCAN, on a 4×4×2 mesh of k-points. Its settings, its last cycles and its gradients are:

```
ENCUT = 600
LASPH = True
EDIFF = 7.2e-06
ISMEAR = 0
SIGMA = 0.03
METAGGA = R2SCAN
LEFG = True

       N       E                     dE             d eps       ncg     rms          rms(c)
DAV:  11    -0.376562698045E+03    0.27932E-04   -0.16188E-04  9872   0.812E-02    0.272E-02
DAV:  12    -0.376562704381E+03   -0.63366E-05   -0.73888E-05  9480   0.431E-02    0.173E-02
DAV:  13    -0.376562699546E+03    0.48347E-05   -0.57916E-06  5280   0.228E-02
   1 F= -.37656270E+03 E0= -.37656270E+03  d E =-.769828E-16

Electric field gradients (V/A^2)
---------------------------------------------------------------------
 ion       V_xx      V_yy      V_zz      V_xy      V_xz      V_yz
---------------------------------------------------------------------
   1     -35.073    38.349    -3.276    75.214   -32.694   -67.507
   2     120.936   -56.235   -64.701   -14.790    50.067    17.064
   3     -62.274   -53.068   115.342     6.978    14.634    67.613
   4       4.104    59.499   -63.603   -81.485   -39.426    47.003
   5      84.516   -51.336   -33.180    83.282   -16.427   -11.413
   6     -40.606   -63.142   103.748    13.415    61.900    40.327
   7     -40.490   -63.349   103.840    13.288    61.975    39.859
   8       4.310    59.053   -63.363   -81.523   -39.676    47.372
   9      84.065   -50.863   -33.202    83.620   -16.363   -11.395
  10     -62.288   -52.767   115.055     7.028    14.658    67.967
  11     -34.021    37.222    -3.201    75.421   -33.340   -67.343
  12     120.639   -56.139   -64.499   -15.718    50.514    16.659
  13      39.722   -23.260   -16.461    74.312   -71.866   -48.321
  14      58.168   -45.593   -12.576   -60.841    77.280   -41.140
  15     -57.230   -14.569    71.799     0.253    -6.117    98.485
  16     -57.227   -14.556    71.783     0.256    -6.073    98.526
  17      39.773   -23.370   -16.404    74.285   -71.919   -48.335
  18      58.174   -45.654   -12.520   -60.852    77.287   -41.141
  19       9.148   -11.240     2.092   -10.798     3.811     8.588
  20      -4.154    11.868    -7.714    -8.801    10.261     7.472
  21       8.937     1.139   -10.076    -5.199     1.272     9.515
  22      13.211    -5.311    -7.900     3.330   -17.880    15.184
  23      -4.209    11.899    -7.690    -8.733    10.284     7.488
  24       9.051   -11.320     2.270   -10.855     3.741     8.570
  25      -4.544     8.932    -4.387    -2.327     7.064     6.455
  26       9.017     1.028   -10.045    -5.123     1.290     9.391
  27      -4.592     8.911    -4.319    -2.305     7.044     6.402
  28     147.070  -241.660    94.589   121.246    36.683  -127.062
  29     177.179  -112.414   -64.765    28.563   -28.129   223.405
  30     177.147  -113.619   -63.528    29.347   -28.643   223.268
  31     148.173  -243.540    95.367   119.530    35.755  -126.254
  32     155.673  -314.602   158.929    34.128    -9.232    68.477
  33     155.628  -314.561   158.934    34.030    -9.250    68.713
  34      11.971    72.996   -84.967    -4.661   -49.249   -16.128
  35      -9.874     3.172     6.702  -108.757   -90.133   -89.001
  36      11.637    73.497   -85.134    -4.220   -49.103   -16.430
```

For an error bar it is repeated in LAK, on a 4×4×2 mesh of k-points. Its settings, its last cycles and its gradients are:

```
ENCUT = 600
LASPH = True
EDIFF = 7.2e-06
ISMEAR = 0
SIGMA = 0.03
METAGGA = LAK
LEFG = True

       N       E                     dE             d eps       ncg     rms          rms(c)
DAV:   9     0.393116867861E+02    0.21499E-03   -0.10623E-03 10648   0.177E-01    0.314E-02
DAV:  10     0.393116658301E+02   -0.20956E-04   -0.49257E-04 10872   0.108E-01    0.160E-02
DAV:  11     0.393116686757E+02    0.28456E-05   -0.64996E-05  9136   0.424E-02
   1 F= 0.39311669E+02 E0= 0.39311669E+02  d E =-.560550E-15

Electric field gradients (V/A^2)
---------------------------------------------------------------------
 ion       V_xx      V_yy      V_zz      V_xy      V_xz      V_yz
---------------------------------------------------------------------
   1     -32.917    39.988    -7.071    76.303   -33.498   -68.566
   2     122.198   -57.459   -64.739   -18.480    47.366    13.866
   3     -62.071   -52.434   114.506     7.031    13.817    68.724
   4       1.502    61.524   -63.026   -82.590   -37.173    46.901
   5      84.135   -48.133   -36.002    82.895   -20.290   -13.201
   6     -41.018   -63.362   104.380    12.845    61.586    39.213
   7     -40.858   -63.678   104.536    12.727    61.639    38.786
   8       1.794    61.029   -62.823   -82.653   -37.452    47.247
   9      83.746   -47.724   -36.021    83.229   -20.241   -13.205
  10     -62.093   -52.192   114.285     7.084    13.854    69.036
  11     -31.893    38.891    -6.998    76.563   -34.130   -68.401
  12     121.768   -57.158   -64.610   -19.412    47.784    13.473
  13      39.081   -22.302   -16.779    74.420   -71.790   -48.752
  14      57.628   -44.621   -13.007   -61.065    77.264   -41.570
  15     -57.277   -13.970    71.247     0.061    -6.343    99.128
  16     -57.337   -13.959    71.296     0.070    -6.290    99.161
  17      39.152   -22.452   -16.701    74.367   -71.863   -48.739
  18      57.710   -44.796   -12.914   -61.110    77.244   -41.594
  19       9.145   -11.122     1.977   -10.535     3.744     8.875
  20      -4.058    11.409    -7.352    -8.570     9.984     7.177
  21       8.244     1.296    -9.540    -5.353     1.498     9.402
  22      13.361    -5.355    -8.006     3.463   -17.802    15.410
  23      -4.110    11.414    -7.304    -8.475    10.007     7.186
  24       9.048   -11.199     2.151   -10.595     3.667     8.852
  25      -4.255     8.393    -4.138    -2.202     6.696     6.231
  26       8.320     1.181    -9.501    -5.290     1.536     9.281
  27      -4.298     8.369    -4.071    -2.182     6.670     6.166
  28     149.468  -246.660    97.192   124.225    37.008  -129.189
  29     178.769  -112.592   -66.177    27.836   -28.184   227.094
  30     178.735  -113.873   -64.862    28.642   -28.743   226.897
  31     150.567  -248.560    97.992   122.530    36.074  -128.386
  32     156.406  -316.057   159.651    34.482    -9.179    68.799
  33     156.491  -316.124   159.633    34.465    -9.246    69.078
  34      17.002    82.426   -99.428    -6.303   -57.898   -17.536
  35      -9.762     2.438     7.324  -122.572  -100.881  -101.771
  36      16.813    83.136   -99.949    -5.898   -57.751   -17.874
```

At K4, atom 22 of the table, the tensor's principal values are 3.70, 24.30 and -27.99 V/Å². As 1 V/Å² is 10²⁰ V/m², Vzz = -2.799×10²¹ V/m², and η = |0.370 − (2.430)|/2.799 = 0.74. Its coupling is C_Q = eQVzz/h = 0.02418 × (60.3) × (-2.799) = -4.082 MHz.

| Site | Atoms | Vzz (10²¹ V/m²) | η |
| --- | --- | --- | --- |
| O1 | 1 | +12.785 ± 0.230 | 0.31 ± 0.03 |
| O2 | 1 | +13.413 ± 0.053 | 0.34 ± 0.04 |
| O3 | 1 | +14.041 ± 0.008 | 0.10 ± <0.01 |
| O4 | 1 | +13.657 ± 0.065 | 0.22 ± 0.03 |
| O5 | 1 | +12.650 ± 0.107 | 0.44 ± 0.06 |
| O6 | 1 | +13.573 ± 0.022 | 0.07 ± <0.01 |
| O7 | 1 | +13.566 ± 0.015 | 0.07 ± <0.01 |
| O8 | 1 | +13.667 ± 0.065 | 0.21 ± 0.03 |
| O9 | 1 | +12.647 ± 0.111 | 0.44 ± 0.06 |
| O10 | 1 | +14.042 ± 0.005 | 0.10 ± <0.01 |
| O11 | 1 | +12.775 ± 0.234 | 0.30 ± 0.03 |
| O12 | 1 | +13.418 ± 0.042 | 0.34 ± 0.04 |
| O13 | 1 | +13.761 ± 0.004 | 0.05 ± 0.01 |
| O14 | 1 | +13.727 ± 0.002 | 0.10 ± 0.01 |
| O15 | 1 | +13.628 ± 0.040 | 0.17 ± <0.01 |
| O16 | 1 | +13.631 ± 0.044 | 0.17 ± <0.01 |
| O17 | 1 | +13.765 ± 0.003 | 0.05 ± 0.01 |
| O18 | 1 | +13.729 ± 0.003 | 0.10 ± <0.01 |
| K1 | 1 | -1.991 ± 0.005 | 0.39 ± 0.01 |
| K2 | 1 | -2.038 ± 0.065 | 0.59 ± 0.01 |
| K3 | 1 | -1.607 ± 0.042 | 0.51 ± <0.01 |
| K4 | 1 | -2.799 ± 0.025 | 0.74 ± 0.02 |
| K5 | 1 | -2.039 ± 0.067 | 0.58 ± 0.01 |
| K6 | 1 | -1.995 ± 0.006 | 0.38 ± 0.01 |
| K7 | 1 | -1.330 ± 0.068 | 0.74 ± <0.01 |
| K8 | 1 | -1.596 ± 0.041 | 0.51 ± <0.01 |
| K9 | 1 | -1.324 ± 0.069 | 0.74 ± <0.01 |
| Se1 | 1 | -31.870 ± 0.646 | 0.14 ± <0.01 |
| Se2 | 1 | -31.651 ± 0.428 | 0.14 ± 0.01 |
| Se3 | 1 | -31.664 ± 0.423 | 0.14 ± 0.01 |
| Se4 | 1 | -31.872 ± 0.648 | 0.14 ± <0.01 |
| Se5 | 1 | -32.686 ± 0.154 | 0.04 ± <0.01 |
| Se6 | 1 | -32.687 ± 0.167 | 0.04 ± <0.01 |
| Ag1 | 1 | -10.714 ± 1.785 | 0.39 ± 0.05 |
| Ag2 | 1 | -19.273 ± 2.489 | 0.10 ± <0.01 |
| Ag3 | 1 | -10.724 ± 1.813 | 0.40 ± 0.05 |

| Site | Nucleus | C_Q (MHz) | Lines with no applied or hyperfine field (MHz) |
| --- | --- | --- | --- |
| O1 | ¹⁷O | -7.91 ± 0.14 | 1.30, 2.33 |
| O2 | ¹⁷O | -8.30 ± 0.03 | 1.39, 2.44 |
| O3 | ¹⁷O | -8.69 ± 0.01 | 1.32, 2.60 |
| O4 | ¹⁷O | -8.45 ± 0.04 | 1.33, 2.51 |
| O5 | ¹⁷O | -7.83 ± 0.07 | 1.40, 2.27 |
| O6 | ¹⁷O | -8.40 ± 0.01 | 1.27, 2.52 |
| O7 | ¹⁷O | -8.40 ± 0.01 | 1.27, 2.52 |
| O8 | ¹⁷O | -8.46 ± 0.04 | 1.33, 2.52 |
| O9 | ¹⁷O | -7.83 ± 0.07 | 1.40, 2.27 |
| O10 | ¹⁷O | -8.69 ± <0.01 | 1.32, 2.60 |
| O11 | ¹⁷O | -7.91 ± 0.14 | 1.30, 2.33 |
| O12 | ¹⁷O | -8.31 ± 0.03 | 1.39, 2.44 |
| O13 | ¹⁷O | -8.52 ± <0.01 | 1.28, 2.55 |
| O14 | ¹⁷O | -8.50 ± <0.01 | 1.29, 2.54 |
| O15 | ¹⁷O | -8.44 ± 0.02 | 1.30, 2.52 |
| O16 | ¹⁷O | -8.44 ± 0.03 | 1.30, 2.52 |
| O17 | ¹⁷O | -8.52 ± <0.01 | 1.28, 2.55 |
| O18 | ¹⁷O | -8.50 ± <0.01 | 1.29, 2.54 |
| K1 | ³⁹K | -2.90 ± 0.01 | 1.49 |
| K2 | ³⁹K | -2.97 ± 0.09 | 1.57 |
| K3 | ³⁹K | -2.34 ± 0.06 | 1.22 |
| K4 | ³⁹K | -4.08 ± 0.04 | 2.22 |
| K5 | ³⁹K | -2.97 ± 0.10 | 1.57 |
| K6 | ³⁹K | -2.91 ± 0.01 | 1.49 |
| K7 | ³⁹K | -1.94 ± 0.10 | 1.05 |
| K8 | ³⁹K | -2.33 ± 0.06 | 1.21 |
| K9 | ³⁹K | -1.93 ± 0.10 | 1.05 |

### K2SeO4, a competing phase

Within 0.02 Å its space group is Pna21, and its cell of 84 atoms has these vectors in Å, which fix x, y and z: a₁ = (0.0000, 0.0000, -5.9453); a₂ = (0.0000, -10.2904, 0.0000); a₃ = (-22.6411, 0.0000, 0.0000). Each atom's number in VASP's tables for this cell (a supercell has its own), its site and its fractional coordinates are:

(This output is printed above, under “NMR shieldings of K3AgSe2O6, polymorph F2”.)

(This table is printed above, under “NMR shieldings of K3AgSe2O6, polymorph F2”.)

The main run is in r²SCAN, on a 4×3×1 mesh of k-points. Its settings, its last cycles and its gradients are:

```
ENCUT = 600
LASPH = True
EDIFF = 1.68e-05
ISMEAR = 0
SIGMA = 0.03
METAGGA = R2SCAN
LEFG = True

       N       E                     dE             d eps       ncg     rms          rms(c)
DAV:   7    -0.794059939324E+03    0.15077E-03   -0.14037E-03  6240   0.204E-01    0.103E-01
DAV:   8    -0.794059953096E+03   -0.13772E-04   -0.28258E-04  5780   0.965E-02    0.227E-02
DAV:   9    -0.794059959879E+03   -0.67832E-05   -0.62047E-05  4590   0.222E-02
   1 F= -.79405996E+03 E0= -.79405996E+03  d E =-.104402E-28

Electric field gradients (V/A^2)
---------------------------------------------------------------------
 ion       V_xx      V_yy      V_zz      V_xy      V_xz      V_yz
---------------------------------------------------------------------
   1     -42.161   -44.655    86.816   -38.159    84.858   -82.296
   2     -42.161   -44.655    86.816   -38.159   -84.858    82.296
   3     -42.161   -44.655    86.816    38.159   -84.858   -82.296
   4     -42.161   -44.655    86.816    38.159    84.858    82.296
   5     -52.581   -16.089    68.670   -44.130    72.467  -100.147
   6     -52.581   -16.089    68.670   -44.130   -72.467   100.147
   7     -52.581   -16.089    68.670    44.130   -72.467  -100.147
   8     -52.581   -16.089    68.670    44.130    72.467   100.147
   9     -37.732   119.463   -81.731    98.175   -14.229   -25.432
  10     -37.732   119.463   -81.731    98.175    14.229    25.432
  11     -37.732   119.463   -81.731   -98.175    14.229   -25.432
  12     -37.732   119.463   -81.731   -98.175   -14.229    25.432
  13     -74.252    -6.292    80.544   -27.166    45.893  -112.891
  14     -74.252    -6.292    80.544   -27.166   -45.893   112.891
  15     -74.252    -6.292    80.544    27.166   -45.893  -112.891
  16     -74.252    -6.292    80.544    27.166    45.893   112.891
  17     -39.619   -38.939    78.558   -42.561   -86.730    84.964
  18     -39.619   -38.939    78.558   -42.561    86.730   -84.964
  19     -39.619   -38.939    78.558    42.561    86.730    84.964
  20     -39.619   -38.939    78.558    42.561   -86.730   -84.964
  21     168.558   -82.593   -85.965   -14.568   -35.320     1.689
  22     168.558   -82.593   -85.965   -14.568    35.320    -1.689
  23     168.558   -82.593   -85.965    14.568    35.320     1.689
  24     168.558   -82.593   -85.965    14.568   -35.320    -1.689
  25     171.538   -82.635   -88.903   -16.458   -16.161     0.728
  26     171.538   -82.635   -88.903   -16.458    16.161    -0.728
  27     171.538   -82.635   -88.903    16.458    16.161     0.728
  28     171.538   -82.635   -88.903    16.458   -16.161    -0.728
  29     -70.246    -1.374    71.620   -33.751   -51.306   113.526
  30     -70.246    -1.374    71.620   -33.751    51.306  -113.526
  31     -70.246    -1.374    71.620    33.751    51.306   113.526
  32     -70.246    -1.374    71.620    33.751   -51.306  -113.526
  33     -63.894   -30.392    94.286   -30.588   -62.625    97.258
  34     -63.894   -30.392    94.286   -30.588    62.625   -97.258
  35     -63.894   -30.392    94.286    30.588    62.625    97.258
  36     -63.894   -30.392    94.286    30.588   -62.625   -97.258
  37     165.356   -81.370   -83.986   -19.353    42.822    -2.853
  38     165.356   -81.370   -83.986   -19.353   -42.822     2.853
  39     165.356   -81.370   -83.986    19.353   -42.822    -2.853
  40     165.356   -81.370   -83.986    19.353    42.822     2.853
  41     -35.039   118.391   -83.352   101.031     1.970     2.528
  42     -35.039   118.391   -83.352   101.031    -1.970    -2.528
  43     -35.039   118.391   -83.352  -101.031    -1.970     2.528
  44     -35.039   118.391   -83.352  -101.031     1.970    -2.528
  45     -35.795   117.354   -81.559    99.712    13.213    23.929
  46     -35.795   117.354   -81.559    99.712   -13.213   -23.929
  47     -35.795   117.354   -81.559   -99.712   -13.213    23.929
  48     -35.795   117.354   -81.559   -99.712    13.213   -23.929
  49      -5.019     3.968     1.052    -6.241     0.807    -3.628
  50      -5.019     3.968     1.052    -6.241    -0.807     3.628
  51      -5.019     3.968     1.052     6.241    -0.807    -3.628
  52      -5.019     3.968     1.052     6.241     0.807     3.628
  53      -5.921     7.635    -1.714    -5.500     6.253     2.044
  54      -5.921     7.635    -1.714    -5.500    -6.253    -2.044
  55      -5.921     7.635    -1.714     5.500    -6.253     2.044
  56      -5.921     7.635    -1.714     5.500     6.253    -2.044
  57      -5.364     5.680    -0.316    -6.136    -7.093     2.087
  58      -5.364     5.680    -0.316    -6.136     7.093    -2.087
  59      -5.364     5.680    -0.316     6.136     7.093     2.087
  60      -5.364     5.680    -0.316     6.136    -7.093    -2.087
  61      -8.867     1.065     7.802    -4.167     5.435    -1.790
  62      -8.867     1.065     7.802    -4.167    -5.435     1.790
  63      -8.867     1.065     7.802     4.167    -5.435    -1.790
  64      -8.867     1.065     7.802     4.167     5.435     1.790
  65     -10.467     1.025     9.442    -4.188     3.450    -0.400
  66     -10.467     1.025     9.442    -4.188    -3.450     0.400
  67     -10.467     1.025     9.442     4.188    -3.450    -0.400
  68     -10.467     1.025     9.442     4.188     3.450     0.400
  69      -7.347     0.776     6.571    -3.746    -6.750     3.366
  70      -7.347     0.776     6.571    -3.746     6.750    -3.366
  71      -7.347     0.776     6.571     3.746     6.750     3.366
  72      -7.347     0.776     6.571     3.746    -6.750    -3.366
  73     -10.813     8.318     2.495     3.503     1.100    -0.236
  74     -10.813     8.318     2.495     3.503    -1.100     0.236
  75     -10.813     8.318     2.495    -3.503    -1.100    -0.236
  76     -10.813     8.318     2.495    -3.503     1.100     0.236
  77      -8.330     6.734     1.596     2.710     2.307    -2.581
  78      -8.330     6.734     1.596     2.710    -2.307     2.581
  79      -8.330     6.734     1.596    -2.710    -2.307    -2.581
  80      -8.330     6.734     1.596    -2.710     2.307     2.581
  81      -8.338     6.963     1.375     2.700    -2.856     3.107
  82      -8.338     6.963     1.375     2.700     2.856    -3.107
  83      -8.338     6.963     1.375    -2.700     2.856     3.107
  84      -8.338     6.963     1.375    -2.700    -2.856    -3.107
```

For an error bar it is repeated in LAK, on a 4×3×1 mesh of k-points. Its settings, its last cycles and its gradients are:

```
ENCUT = 600
LASPH = True
EDIFF = 1.68e-05
ISMEAR = 0
SIGMA = 0.03
METAGGA = LAK
LEFG = True

       N       E                     dE             d eps       ncg     rms          rms(c)
DAV:   6    -0.187429801942E+03    0.87341E-04   -0.38257E-03  7130   0.209E-01    0.971E-02
DAV:   7    -0.187429922391E+03   -0.12045E-03   -0.94752E-04  7070   0.949E-02    0.273E-02
DAV:   8    -0.187429905667E+03    0.16723E-04   -0.53393E-05  4170   0.408E-02
   1 F= -.18742991E+03 E0= -.18742991E+03  d E =-.365148E-14

Electric field gradients (V/A^2)
---------------------------------------------------------------------
 ion       V_xx      V_yy      V_zz      V_xy      V_xz      V_yz
---------------------------------------------------------------------
   1     -41.573   -43.970    85.543   -37.663    83.755   -81.069
   2     -41.573   -43.970    85.543   -37.663   -83.755    81.069
   3     -41.573   -43.970    85.543    37.663   -83.755   -81.069
   4     -41.573   -43.970    85.543    37.663    83.755    81.069
   5     -52.057   -15.531    67.587   -43.577    71.578   -98.540
   6     -52.057   -15.531    67.587   -43.577   -71.578    98.540
   7     -52.057   -15.531    67.587    43.577   -71.578   -98.540
   8     -52.057   -15.531    67.587    43.577    71.578    98.540
   9     -37.241   117.811   -80.570    97.135   -14.161   -25.116
  10     -37.241   117.811   -80.570    97.135    14.161    25.116
  11     -37.241   117.811   -80.570   -97.135    14.161   -25.116
  12     -37.241   117.811   -80.570   -97.135   -14.161    25.116
  13     -73.007    -6.311    79.318   -26.629    45.339  -111.135
  14     -73.007    -6.311    79.318   -26.629   -45.339   111.135
  15     -73.007    -6.311    79.318    26.629   -45.339  -111.135
  16     -73.007    -6.311    79.318    26.629    45.339   111.135
  17     -39.109   -38.180    77.289   -42.066   -85.674    83.634
  18     -39.109   -38.180    77.289   -42.066    85.674   -83.634
  19     -39.109   -38.180    77.289    42.066    85.674    83.634
  20     -39.109   -38.180    77.289    42.066   -85.674   -83.634
  21     165.785   -81.286   -84.498   -14.240   -34.682     1.848
  22     165.785   -81.286   -84.498   -14.240    34.682    -1.848
  23     165.785   -81.286   -84.498    14.240    34.682     1.848
  24     165.785   -81.286   -84.498    14.240   -34.682    -1.848
  25     168.654   -81.255   -87.399   -16.107   -15.830     0.865
  26     168.654   -81.255   -87.399   -16.107    15.830    -0.865
  27     168.654   -81.255   -87.399    16.107    15.830     0.865
  28     168.654   -81.255   -87.399    16.107   -15.830    -0.865
  29     -69.094    -1.232    70.326   -33.260   -50.686   111.769
  30     -69.094    -1.232    70.326   -33.260    50.686  -111.769
  31     -69.094    -1.232    70.326    33.260    50.686   111.769
  32     -69.094    -1.232    70.326    33.260   -50.686  -111.769
  33     -62.905   -30.040    92.945   -30.085   -61.843    95.814
  34     -62.905   -30.040    92.945   -30.085    61.843   -95.814
  35     -62.905   -30.040    92.945    30.085    61.843    95.814
  36     -62.905   -30.040    92.945    30.085   -61.843   -95.814
  37     162.602   -80.101   -82.501   -18.911    42.039    -3.096
  38     162.602   -80.101   -82.501   -18.911   -42.039     3.096
  39     162.602   -80.101   -82.501    18.911   -42.039    -3.096
  40     162.602   -80.101   -82.501    18.911    42.039     3.096
  41     -34.736   116.730   -81.994    99.958     1.851     2.625
  42     -34.736   116.730   -81.994    99.958    -1.851    -2.625
  43     -34.736   116.730   -81.994   -99.958    -1.851     2.625
  44     -34.736   116.730   -81.994   -99.958     1.851    -2.625
  45     -35.515   115.815   -80.300    98.652    13.247    23.562
  46     -35.515   115.815   -80.300    98.652   -13.247   -23.562
  47     -35.515   115.815   -80.300   -98.652   -13.247    23.562
  48     -35.515   115.815   -80.300   -98.652    13.247   -23.562
  49      -4.874     3.864     1.010    -6.082     0.827    -3.461
  50      -4.874     3.864     1.010    -6.082    -0.827     3.461
  51      -4.874     3.864     1.010     6.082    -0.827    -3.461
  52      -4.874     3.864     1.010     6.082     0.827     3.461
  53      -5.741     7.395    -1.655    -5.314     6.036     1.941
  54      -5.741     7.395    -1.655    -5.314    -6.036    -1.941
  55      -5.741     7.395    -1.655     5.314    -6.036     1.941
  56      -5.741     7.395    -1.655     5.314     6.036    -1.941
  57      -5.227     5.513    -0.286    -5.942    -6.882     1.981
  58      -5.227     5.513    -0.286    -5.942     6.882    -1.981
  59      -5.227     5.513    -0.286     5.942     6.882     1.981
  60      -5.227     5.513    -0.286     5.942    -6.882    -1.981
  61      -8.603     1.242     7.361    -4.017     5.361    -1.602
  62      -8.603     1.242     7.361    -4.017    -5.361     1.602
  63      -8.603     1.242     7.361     4.017    -5.361    -1.602
  64      -8.603     1.242     7.361     4.017     5.361     1.602
  65     -10.182     1.214     8.968    -4.029     3.341    -0.289
  66     -10.182     1.214     8.968    -4.029    -3.341     0.289
  67     -10.182     1.214     8.968     4.029    -3.341    -0.289
  68     -10.182     1.214     8.968     4.029     3.341     0.289
  69      -7.104     0.915     6.190    -3.601    -6.580     3.148
  70      -7.104     0.915     6.190    -3.601     6.580    -3.148
  71      -7.104     0.915     6.190     3.601     6.580     3.148
  72      -7.104     0.915     6.190     3.601    -6.580    -3.148
  73     -10.753     8.145     2.608     3.560     1.073    -0.194
  74     -10.753     8.145     2.608     3.560    -1.073     0.194
  75     -10.753     8.145     2.608    -3.560    -1.073    -0.194
  76     -10.753     8.145     2.608    -3.560     1.073     0.194
  77      -8.279     6.551     1.729     2.802     2.281    -2.501
  78      -8.279     6.551     1.729     2.802    -2.281     2.501
  79      -8.279     6.551     1.729    -2.802    -2.281    -2.501
  80      -8.279     6.551     1.729    -2.802     2.281     2.501
  81      -8.330     6.801     1.529     2.784    -2.865     3.050
  82      -8.330     6.801     1.529     2.784     2.865    -3.050
  83      -8.330     6.801     1.529    -2.784     2.865     3.050
  84      -8.330     6.801     1.529    -2.784    -2.865    -3.050
```

At O6, atom 21 of the table, the tensor's principal values are -83.42, -90.79 and 174.21 V/Å². As 1 V/Å² is 10²⁰ V/m², Vzz = 17.421×10²¹ V/m², and η = |-8.342 − (-9.079)|/17.421 = 0.04. Its coupling is C_Q = eQVzz/h = 0.02418 × (-25.6) × (17.421) = -10.783 MHz.

| Site | Atoms | Vzz (10²¹ V/m²) | η |
| --- | --- | --- | --- |
| O1 | 4 | +16.765 ± 0.236 | 0.03 ± <0.01 |
| O2 | 4 | +16.768 ± 0.243 | 0.04 ± <0.01 |
| O3 | 4 | +16.999 ± 0.209 | 0.02 ± <0.01 |
| O4 | 4 | +16.969 ± 0.263 | 0.04 ± <0.01 |
| O5 | 4 | +16.803 ± 0.238 | 0.03 ± <0.01 |
| O6 | 4 | +17.421 ± 0.289 | 0.04 ± <0.01 |
| O7 | 4 | +17.360 ± 0.293 | 0.04 ± <0.01 |
| O8 | 4 | +17.003 ± 0.263 | 0.04 ± <0.01 |
| O9 | 4 | +16.834 ± 0.242 | 0.04 ± <0.01 |
| O10 | 4 | +17.400 ± 0.293 | 0.05 ± <0.01 |
| O11 | 4 | +16.857 ± 0.213 | 0.01 ± <0.01 |
| O12 | 4 | +16.947 ± 0.205 | 0.02 ± <0.01 |
| K1 | 4 | +0.884 ± 0.026 | 0.88 ± <0.01 |
| K2 | 4 | -1.205 ± 0.041 | 0.59 ± <0.01 |
| K3 | 4 | -1.132 ± 0.032 | 0.91 ± 0.01 |
| K4 | 4 | -1.148 ± 0.030 | 0.81 ± 0.04 |
| K5 | 4 | -1.229 ± 0.037 | 0.65 ± 0.03 |
| K6 | 4 | +1.130 ± 0.050 | 0.87 ± 0.03 |
| Se1 | 4 | -1.152 ± 0.004 | 0.55 ± 0.02 |
| Se2 | 4 | -0.949 ± 0.003 | 0.68 ± 0.03 |
| Se3 | 4 | -0.983 ± 0.002 | 0.72 ± 0.03 |

| Site | Nucleus | C_Q (MHz) | Lines with no applied or hyperfine field (MHz) |
| --- | --- | --- | --- |
| O1 | ¹⁷O | -10.38 ± 0.15 | 1.56, 3.11 |
| O2 | ¹⁷O | -10.38 ± 0.15 | 1.56, 3.11 |
| O3 | ¹⁷O | -10.52 ± 0.13 | 1.58, 3.16 |
| O4 | ¹⁷O | -10.50 ± 0.16 | 1.58, 3.15 |
| O5 | ¹⁷O | -10.40 ± 0.15 | 1.56, 3.12 |
| O6 | ¹⁷O | -10.78 ± 0.18 | 1.62, 3.23 |
| O7 | ¹⁷O | -10.75 ± 0.18 | 1.61, 3.22 |
| O8 | ¹⁷O | -10.53 ± 0.16 | 1.58, 3.16 |
| O9 | ¹⁷O | -10.42 ± 0.15 | 1.57, 3.13 |
| O10 | ¹⁷O | -10.77 ± 0.18 | 1.62, 3.23 |
| O11 | ¹⁷O | -10.43 ± 0.13 | 1.57, 3.13 |
| O12 | ¹⁷O | -10.49 ± 0.13 | 1.57, 3.15 |
| K1 | ³⁹K | +1.29 ± 0.04 | 0.72 |
| K2 | ³⁹K | -1.76 ± 0.06 | 0.93 |
| K3 | ³⁹K | -1.65 ± 0.05 | 0.93 |
| K4 | ³⁹K | -1.67 ± 0.04 | 0.92 |
| K5 | ³⁹K | -1.79 ± 0.05 | 0.96 |
| K6 | ³⁹K | +1.65 ± 0.07 | 0.92 |

### Ag2Se, a competing phase

Within 0.02 Å its space group is P212121, and its cell of 12 atoms has these vectors in Å, which fix x, y and z: a₁ = (4.4556, 0.0000, 0.0000); a₂ = (0.0000, 7.0376, 0.0000); a₃ = (0.0000, 0.0000, 7.5233). Each atom's number in VASP's tables for this cell (a supercell has its own), its site and its fractional coordinates are:

```
  1 Se1   0.87872 0.99399 0.83452
  2 Se1   0.12128 0.49399 0.66548
  3 Se1   0.37872 0.50601 0.16548
  4 Se1   0.62128 0.00601 0.33452
  5 Ag1   0.01297 0.72946 0.37202
  6 Ag2   0.68026 0.38115 0.45248
  7 Ag1   0.48703 0.27054 0.87202
  8 Ag2   0.18026 0.11885 0.54752
  9 Ag2   0.81974 0.61885 0.95248
 10 Ag1   0.98703 0.22946 0.12798
 11 Ag2   0.31974 0.88115 0.04752
 12 Ag1   0.51297 0.77054 0.62798
```

| Site | Atoms in the cell | Neighbours (within 1.2 times either atom's nearest, as they are or scaled by covalent radii, with no atom but hydrogen between; a cation among anions lists only those) |
| --- | --- | --- |
| Se1 | 4 | 7 Ag at 2.63–3.07 Å |
| Ag1 | 4 | 3 Se at 2.63–2.80 Å; 6 Ag at 2.93–3.36 Å |
| Ag2 | 4 | 4 Se at 2.66–3.07 Å; 6 Ag at 2.93–3.36 Å |

The main run is in r²SCAN, on a 9×6×6 mesh of k-points. Its settings, its last cycles and its gradients are:

```
ENCUT = 600
LASPH = True
EDIFF = 2.4e-06
ISMEAR = 0
SIGMA = 0.1
METAGGA = R2SCAN
LEFG = True

       N       E                     dE             d eps       ncg     rms          rms(c)
DAV:   7    -0.212954990060E+03   -0.97034E-05   -0.12911E-05 15117   0.400E-02    0.105E-02
DAV:   8    -0.212955000566E+03   -0.10505E-04   -0.86768E-06 12568   0.201E-02    0.110E-03
DAV:   9    -0.212955000042E+03    0.52353E-06   -0.53689E-06 10689   0.151E-02
   1 F= -.21295500E+03 E0= -.21295450E+03  d E =-.991640E-03

Electric field gradients (V/A^2)
---------------------------------------------------------------------
 ion       V_xx      V_yy      V_zz      V_xy      V_xz      V_yz
---------------------------------------------------------------------
   1      26.012    10.357   -36.370     9.365    30.855     9.305
   2      26.012    10.357   -36.370    -9.365    30.855    -9.305
   3      26.012    10.357   -36.370    -9.365   -30.855     9.305
   4      26.012    10.357   -36.370     9.365   -30.855    -9.305
   5       3.463   -10.793     7.330    68.599    15.863    13.116
   6      -0.138     2.873    -2.735    -4.212   -61.490   -10.840
   7       3.463   -10.793     7.330    68.599   -15.863   -13.116
   8      -0.138     2.873    -2.735     4.212    61.490   -10.840
   9      -0.138     2.873    -2.735    -4.212    61.490    10.840
  10       3.463   -10.793     7.330   -68.599    15.863   -13.116
  11      -0.138     2.873    -2.735     4.212   -61.490    10.840
  12       3.463   -10.793     7.330   -68.599   -15.863    13.116
```

For an error bar it is repeated in LAK, on a 9×6×6 mesh of k-points. Its settings, its last cycles and its gradients are:

```
ENCUT = 600
LASPH = True
EDIFF = 2.4e-06
ISMEAR = 0
SIGMA = 0.1
METAGGA = LAK
LEFG = True

       N       E                     dE             d eps       ncg     rms          rms(c)
DAV:   7     0.292132762927E+03    0.17830E-04   -0.41682E-05 21790   0.520E-02    0.236E-02
DAV:   8     0.292132797840E+03    0.34914E-04   -0.65221E-05 21464   0.541E-02    0.363E-03
DAV:   9     0.292132799647E+03    0.18068E-05   -0.54327E-06 11516   0.198E-02
   1 F= 0.29213280E+03 E0= 0.29213316E+03  d E =-.720212E-03

Electric field gradients (V/A^2)
---------------------------------------------------------------------
 ion       V_xx      V_yy      V_zz      V_xy      V_xz      V_yz
---------------------------------------------------------------------
   1      28.645    10.546   -39.191     8.894    32.789    10.400
   2      28.645    10.546   -39.191    -8.894    32.789   -10.400
   3      28.645    10.546   -39.191    -8.894   -32.789    10.400
   4      28.645    10.546   -39.191     8.894   -32.789   -10.400
   5       4.983   -14.803     9.820    84.352    17.900    16.377
   6       0.453     4.408    -4.861    -5.160   -75.139   -13.772
   7       4.983   -14.803     9.820    84.352   -17.900   -16.377
   8       0.453     4.408    -4.861     5.160    75.139   -13.772
   9       0.453     4.408    -4.861    -5.160    75.139    13.772
  10       4.983   -14.803     9.820   -84.352    17.900   -16.377
  11       0.453     4.408    -4.861     5.160   -75.139    13.772
  12       4.983   -14.803     9.820   -84.352   -17.900    16.377
```

At Ag1, atom 5 of the table, the tensor's principal values are 0.79, 71.86 and -72.64 V/Å². As 1 V/Å² is 10²⁰ V/m², Vzz = -7.264×10²¹ V/m², and η = |0.079 − (7.186)|/7.264 = 0.98.

| Site | Atoms | Vzz (10²¹ V/m²) | η |
| --- | --- | --- | --- |
| Se1 | 4 | -4.949 ± 0.360 | 0.75 ± 0.01 |
| Ag1 | 4 | -7.264 ± 1.720 | 0.98 ± 0.03 |
| Ag2 | 4 | -6.464 ± 1.493 | 0.87 ± 0.02 |

### Pictures

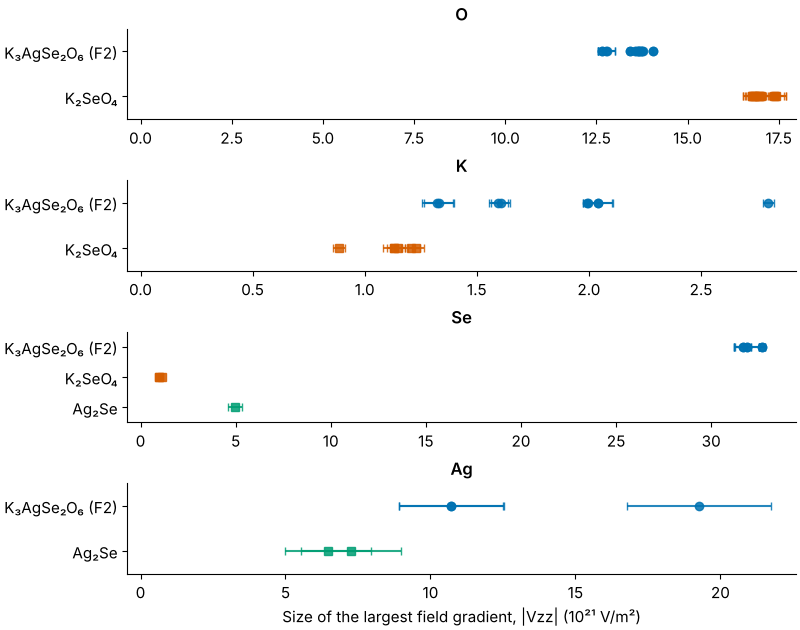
The size of the largest principal field gradient, |Vzz|, at each site of K3AgSe2O6 (F2), as circles, and of its competing phases, as squares, in VASP's r²SCAN. A bar is the change to LAK. Each element has its own scale.

### Wall times

Each is the whole time from the start to the converged result. Like runs can differ several times over from one machine to another.

```
VASP, r²SCAN, field gradients, K3AgSe2O6 (F2-1), 36 atoms, 600 eV, 4×4×2 k-points: 19.2 min on 16 virtual CPU cores (AMD EPYC)
VASP, LAK, field gradients, K3AgSe2O6 (F2-1), 36 atoms, 600 eV, 4×4×2 k-points: 21.0 min on 16 virtual CPU cores (Intel(R) Xeon(R) Processor)
VASP, r²SCAN, field gradients, K2SeO4, 84 atoms, 600 eV, 4×3×1 k-points: 15.1 min on 60 virtual CPU cores (AMD EPYC)
VASP, LAK, field gradients, K2SeO4, 84 atoms, 600 eV, 4×3×1 k-points: 18.1 min on 60 virtual CPU cores (Intel(R) Xeon(R) Processor)
VASP, r²SCAN, field gradients, Ag2Se, 12 atoms, 600 eV, 9×6×6 k-points: 6.4 min on 16 virtual CPU cores (AMD EPYC)
VASP, LAK, field gradients, Ag2Se, 12 atoms, 600 eV, 9×6×6 k-points: 6.3 min on 16 virtual CPU cores (AMD EPYC)
```

Further known sources of error: the PAW files or their frozen cores.

## Core-level photoemission of K3AgSe2O6, polymorph F2

A core electron's binding energy is the cost of taking it out, and has two parts. The first is the depth of its level in the ground state, which follows the electrostatic potential at the atom. The second is the energy that the other electrons gain as they screen the hole. The second's change between crystals can outweigh the first's, so both are calculated. What the hole adds to the depth is E(hole) − E(ground) + the level in that supercell + the images' correction, or in a metal less the Fermi level in place of that correction. Softer PAW files move the zero of all levels, so a supercell's level differs from that in the crystal's own cell.

The depths come from the crystal's own cell, in r²SCAN at a cutoff of 500 eV, on the structure that r²SCAN+rVV10 relaxed. They are repeated in LAK, a meta-GGA of another design, for an error bar. A level includes exchange and correlation, and feels the potential over its own shell, so its shifts differ from shell to shell, and from those of the electrostatic potential at the core. The holes are made one at a time in supercells, in the same functional at 450 eV with the atoms held, and with softer PAW files for the atoms that only screen. They are made on sites that are picked to differ in depth and in neighbours, and each other site takes the screening of the one that is most like it in both.

Every energy with a hole holds a constant of that atom's PAW file, so the sums below aren't binding energies, and only their differences between crystals or sites have meaning. Each crystal's energies are counted from its own valence top, or from its Fermi level if it has no gap. A spectrometer counts from the Fermi level, whose place in a gap depends on the sample, so a measurement would shift all of one insulator's lines together, and their spacings are the safer test. Spin–orbit partners, multiplets and satellites aren't calculated.

Ordering of polymorph F2: F2-1, P1, 36 atoms, standing for orderings with 100% of the polymorph's weight at 300 K. Taken as metals: Ag2Se. Within 0.1 Å F2-1 has the symmetry P-1, so small splittings between sites which that makes alike may be left over from the relaxation.

For reference, K2SeO4 and Ag2Se are relaxed in the same way and put through the same calculation. They made up the lowest mixture of competing phases at 0 K in the learned potential of the structure search. DFT may favour another mixture, so a sample that split could hold other phases, with other spectra.

### K3AgSe2O6, polymorph F2, ordering F2-1

Within 0.02 Å its space group is P1, and its cell of 36 atoms has these vectors in Å, which fix x, y and z: a₁ = (5.7834, 0.0046, -0.0028); a₂ = (0.6528, 7.0501, 0.0096); a₃ = (2.2259, 0.1828, 15.3333). Each atom's number in VASP's tables for this cell (a supercell has its own), its site and its fractional coordinates are:

(This output is printed above, under “NMR shieldings of K3AgSe2O6, polymorph F2”.)

(This table is printed above, under “NMR shieldings of K3AgSe2O6, polymorph F2”.)

The ground state in r²SCAN, on a 4×4×2 mesh, where the highest filled level is at 2.3440 and the lowest empty one at 5.6000 eV. Its core levels, by atom, are:

```
       N       E                     dE             d eps       ncg     rms          rms(c)
DAV:  11    -0.376505314248E+03   -0.84328E-06   -0.53395E-05  8872   0.338E-02
   1 F= -.37650531E+03 E0= -.37650531E+03  d E =-.806918E-27

the core state eigenenergies are
   1-  1s   -515.9353
   2-  1s   -515.9817
   3-  1s   -515.5068
   4-  1s   -515.4724
   5-  1s   -515.7068
   6-  1s   -515.3489
   7-  1s   -515.3479
   8-  1s   -515.4714
   9-  1s   -515.7069
  10-  1s   -515.5088
  11-  1s   -515.9389
  12-  1s   -515.9828
  13-  1s   -515.0949
  14-  1s   -515.0343
  15-  1s   -515.0664
  16-  1s   -515.0661
  17-  1s   -515.0944
  18-  1s   -515.0342
  19-  1s  -3550.7055  2s   -355.2300  2p   -282.1818
  20-  1s  -3551.2299  2s   -355.7384  2p   -282.6920
  21-  1s  -3550.7709  2s   -355.2952  2p   -282.2471
  22-  1s  -3550.9219  2s   -355.4406  2p   -282.3930
  23-  1s  -3551.2320  2s   -355.7404  2p   -282.6939
  24-  1s  -3550.7050  2s   -355.2295  2p   -282.1814
  25-  1s  -3551.1431  2s   -355.6507  2p   -282.6043
  26-  1s  -3550.7703  2s   -355.2946  2p   -282.2465
  27-  1s  -3551.1450  2s   -355.6525  2p   -282.6061
  28-  1s -12572.3296  2s  -1626.1508  2p  -1434.0606  3s   -218.3143  3p   -157.0015
       3d    -55.2196
  29-  1s -12572.0501  2s  -1625.8754  2p  -1433.7840  3s   -218.0622  3p   -156.7499
       3d    -54.9692
  30-  1s -12572.0495  2s  -1625.8749  2p  -1433.7835  3s   -218.0619  3p   -156.7496
       3d    -54.9689
  31-  1s -12572.3317  2s  -1626.1529  2p  -1434.0627  3s   -218.3163  3p   -157.0035
       3d    -55.2216
  32-  1s -12571.7447  2s  -1625.5742  2p  -1433.4817  3s   -217.7815  3p   -156.4697
       3d    -54.6901
  33-  1s -12571.7450  2s  -1625.5744  2p  -1433.4820  3s   -217.7813  3p   -156.4694
       3d    -54.6898
  34-  1s -25427.2440  2s  -3760.6434  2p  -3378.3136  3s   -693.3932  3p   -566.5610
       3d   -366.4969
  35-  1s -25428.0272  2s  -3761.4573  2p  -3379.1268  3s   -694.1949  3p   -567.3629
       3d   -367.3014
  36-  1s -25427.2438  2s  -3760.6431  2p  -3378.3133  3s   -693.3929  3p   -566.5607
       3d   -366.4966
```

The ground state in LAK, on a 4×4×2 mesh, where the highest filled level is at 2.3997 and the lowest empty one at 5.7907 eV. Its core levels, by atom, are:

```
       N       E                     dE             d eps       ncg     rms          rms(c)
DAV:  11     0.393571317941E+02    0.18656E-05   -0.70310E-05  9264   0.414E-02
   1 F= 0.39357132E+02 E0= 0.39357132E+02  d E =-.581432E-25

the core state eigenenergies are
   1-  1s   -516.5111
   2-  1s   -516.5779
   3-  1s   -516.1541
   4-  1s   -516.1120
   5-  1s   -516.3165
   6-  1s   -516.0269
   7-  1s   -516.0246
   8-  1s   -516.1082
   9-  1s   -516.3156
  10-  1s   -516.1633
  11-  1s   -516.5117
  12-  1s   -516.5754
  13-  1s   -515.7576
  14-  1s   -515.6966
  15-  1s   -515.7242
  16-  1s   -515.7208
  17-  1s   -515.7589
  18-  1s   -515.7008
  19-  1s  -3556.6998  2s   -358.1779  2p   -285.1724
  20-  1s  -3557.2441  2s   -358.7065  2p   -285.7025
  21-  1s  -3556.7688  2s   -358.2458  2p   -285.2404
  22-  1s  -3556.9965  2s   -358.4704  2p   -285.4653
  23-  1s  -3557.2445  2s   -358.7069  2p   -285.7029
  24-  1s  -3556.6993  2s   -358.1774  2p   -285.1719
  25-  1s  -3557.1369  2s   -358.5989  2p   -285.5949
  26-  1s  -3556.7678  2s   -358.2449  2p   -285.2395
  27-  1s  -3557.1388  2s   -358.6008  2p   -285.5968
  28-  1s -12586.5769  2s  -1633.4029  2p  -1442.1242  3s   -221.7666  3p   -160.1516
       3d    -57.6016
  29-  1s -12586.3177  2s  -1633.1453  2p  -1441.8658  3s   -221.5257  3p   -159.9107
       3d    -57.3606
  30-  1s -12586.3181  2s  -1633.1456  2p  -1441.8661  3s   -221.5259  3p   -159.9109
       3d    -57.3608
  31-  1s -12586.5799  2s  -1633.4059  2p  -1442.1272  3s   -221.7694  3p   -160.1544
       3d    -57.6044
  32-  1s -12586.0163  2s  -1632.8450  2p  -1441.5648  3s   -221.2392  3p   -159.6241
       3d    -57.0739
  33-  1s -12586.0164  2s  -1632.8452  2p  -1441.5650  3s   -221.2392  3p   -159.6241
       3d    -57.0740
  34-  1s -25448.5165  2s  -3772.2941  2p  -3391.0183  3s   -698.0412  3p   -571.2228
       3d   -371.4142
  35-  1s -25449.3020  2s  -3773.1079  2p  -3391.8321  3s   -698.8436  3p   -572.0254
       3d   -372.2186
  36-  1s -25448.5154  2s  -3772.2930  2p  -3391.0172  3s   -698.0401  3p   -571.2217
       3d   -371.4132
```

A level's depth is the highest filled level less its own energy:

| Site | Shell | Depth in r²SCAN (eV) | Depth in LAK (eV) |
| --- | --- | --- | --- |
| O1 | 1s | 518.279 | 518.911 |
| O2 | 1s | 518.326 | 518.978 |
| O3 | 1s | 517.851 | 518.554 |
| O4 | 1s | 517.816 | 518.512 |
| O5 | 1s | 518.051 | 518.716 |
| O6 | 1s | 517.693 | 518.427 |
| O7 | 1s | 517.692 | 518.424 |
| O8 | 1s | 517.815 | 518.508 |
| O9 | 1s | 518.051 | 518.715 |
| O10 | 1s | 517.853 | 518.563 |
| O11 | 1s | 518.283 | 518.911 |
| O12 | 1s | 518.327 | 518.975 |
| O13 | 1s | 517.439 | 518.157 |
| O14 | 1s | 517.378 | 518.096 |
| O15 | 1s | 517.410 | 518.124 |
| O16 | 1s | 517.410 | 518.121 |
| O17 | 1s | 517.438 | 518.159 |
| O18 | 1s | 517.378 | 518.101 |
| K1 | 2p | 284.526 | 287.572 |
| K2 | 2p | 285.036 | 288.102 |
| K3 | 2p | 284.591 | 287.640 |
| K4 | 2p | 284.737 | 287.865 |
| K5 | 2p | 285.038 | 288.103 |
| K6 | 2p | 284.525 | 287.572 |
| K7 | 2p | 284.948 | 287.995 |
| K8 | 2p | 284.591 | 287.639 |
| K9 | 2p | 284.950 | 287.996 |
| Se1 | 3d | 57.564 | 60.001 |
| Se2 | 3d | 57.313 | 59.760 |
| Se3 | 3d | 57.313 | 59.761 |
| Se4 | 3d | 57.566 | 60.004 |
| Se5 | 3d | 57.034 | 59.474 |
| Se6 | 3d | 57.034 | 59.474 |
| Ag1 | 3d | 368.841 | 373.814 |
| Ag2 | 3d | 369.645 | 374.618 |
| Ag3 | 3d | 368.841 | 373.813 |

Its holes are made in a supercell of 72 atoms, in which a hole's images lie at least 8.7 Å away. The electron leaves the cell, whose charge a uniform background cancels.

The charge's images are screened by the electrons' permittivity, which r²SCAN gives, for independent particles and at zero frequency, as:

```
  frequency dependent      REAL DIELECTRIC FUNCTION (independent particle, no local field effects) density-density
     E(ev)        X           Y           Z
  ------------------------------------------------
    0.000000    3.408322    3.118485    3.408564
```

Only the diagonal is shown and used.

With it, Ewald's sum for a point charge in this supercell gives 0.518 eV, which the images have taken off the hole's energy and is added back.

A hole in O1's 1s shell, on a 2×2×1 mesh. The settings with the hole are below, and then the last cycles without it and with it.

```
ENCUT = 450
LREAL = Auto
NBANDS = 251
ISMEAR = 0
SIGMA = 0.03
METAGGA = R2SCAN
ICORELEVEL = 2
CLNT = 1
CLN = 1
CLL = 0
CLZ = 1
NELECT = 480.0

       N       E                     dE             d eps       ncg     rms          rms(c)
DAV:   6    -0.718458544301E+03   -0.14026E-03   -0.22593E-03  2610   0.137E-01    0.969E-02
DAV:   7    -0.718458592492E+03   -0.48190E-04   -0.35980E-04  1935   0.437E-02
   1 F= -.71845859E+03 E0= -.71845859E+03  d E =-.195763E-15
the core state eigenenergies are
   1-  1s   -518.6296

       N       E                     dE             d eps       ncg     rms          rms(c)
DAV:  17    -0.845505360979E+03    0.22517E-03   -0.53196E-04  2565   0.139E-01    0.363E-02
DAV:  18    -0.845505380639E+03   -0.19660E-04   -0.41508E-04  2130   0.519E-02
   1 F= -.84550538E+03 E0= -.84550538E+03  d E =-.540331E-15
```

VASP's list of core levels for the supercell without the hole has it at -518.6296 eV. So the hole adds (-845.505) − (-718.459) + (-518.630) + 0.518 = -645.159 eV to the level's depth.

A hole in O5's 1s shell, on a 2×2×1 mesh. The settings with the hole are below, and then the last cycles without it and with it.

```
ENCUT = 450
LREAL = Auto
NBANDS = 251
ISMEAR = 0
SIGMA = 0.03
METAGGA = R2SCAN
ICORELEVEL = 2
CLNT = 1
CLN = 1
CLL = 0
CLZ = 1
NELECT = 480.0

       N       E                     dE             d eps       ncg     rms          rms(c)
DAV:   6    -0.718459736183E+03   -0.15054E-03   -0.21941E-03  2295   0.130E-01    0.958E-02
DAV:   7    -0.718459788035E+03   -0.51852E-04   -0.36945E-04  1950   0.466E-02
   1 F= -.71845979E+03 E0= -.71845979E+03  d E =-.153694E-16
the core state eigenenergies are
   1-  1s   -518.3932

       N       E                     dE             d eps       ncg     rms          rms(c)
DAV:  16    -0.845561564744E+03    0.65598E-04   -0.10906E-03  2595   0.956E-02    0.463E-02
DAV:  17    -0.845561512376E+03    0.52367E-04   -0.20324E-04  1695   0.570E-02
   1 F= -.84556151E+03 E0= -.84556151E+03  d E =-.100995E-21
```

VASP's list of core levels for the supercell without the hole has it at -518.3932 eV. So the hole adds (-845.562) − (-718.460) + (-518.393) + 0.518 = -644.977 eV to the level's depth.

A hole in O7's 1s shell, on a 2×2×1 mesh. The settings with the hole are below, and then the last cycles without it and with it.

```
ENCUT = 450
LREAL = Auto
NBANDS = 251
ISMEAR = 0
SIGMA = 0.03
METAGGA = R2SCAN
ICORELEVEL = 2
CLNT = 1
CLN = 1
CLL = 0
CLZ = 1
NELECT = 480.0

       N       E                     dE             d eps       ncg     rms          rms(c)
DAV:   6    -0.718466706387E+03   -0.11874E-03   -0.20099E-03  2550   0.131E-01    0.935E-02
DAV:   7    -0.718466758679E+03   -0.52292E-04   -0.32933E-04  1920   0.437E-02
   1 F= -.71846676E+03 E0= -.71846676E+03  d E =-.709280E-16
the core state eigenenergies are
   1-  1s   -518.0343

       N       E                     dE             d eps       ncg     rms          rms(c)
DAV:  17    -0.845804022919E+03    0.13753E-03   -0.64680E-04  2520   0.110E-01    0.434E-02
DAV:  18    -0.845804026044E+03   -0.31252E-05   -0.46231E-04  2085   0.525E-02
   1 F= -.84580403E+03 E0= -.84580403E+03  d E =-.114376E-26
```

VASP's list of core levels for the supercell without the hole has it at -518.0343 eV. So the hole adds (-845.804) − (-718.467) + (-518.034) + 0.518 = -644.854 eV to the level's depth.

A hole in O8's 1s shell, on a 2×2×1 mesh. The settings with the hole are below, and then the last cycles without it and with it.

```
ENCUT = 450
LREAL = Auto
NBANDS = 251
ISMEAR = 0
SIGMA = 0.03
METAGGA = R2SCAN
ICORELEVEL = 2
CLNT = 1
CLN = 1
CLL = 0
CLZ = 1
NELECT = 480.0

       N       E                     dE             d eps       ncg     rms          rms(c)
DAV:   6    -0.718463152435E+03   -0.17451E-03   -0.20790E-03  2490   0.127E-01    0.929E-02
DAV:   7    -0.718463192009E+03   -0.39573E-04   -0.29836E-04  1920   0.418E-02
   1 F= -.71846319E+03 E0= -.71846319E+03  d E =-.502490E-16
the core state eigenenergies are
   1-  1s   -518.1476

       N       E                     dE             d eps       ncg     rms          rms(c)
DAV:  17    -0.845700881373E+03    0.74743E-04   -0.40684E-04  2220   0.710E-02    0.383E-02
DAV:  18    -0.845700867463E+03    0.13910E-04   -0.19216E-04  1740   0.379E-02
   1 F= -.84570087E+03 E0= -.84570087E+03  d E =-.291570E-23
```

VASP's list of core levels for the supercell without the hole has it at -518.1476 eV. So the hole adds (-845.701) − (-718.463) + (-518.148) + 0.518 = -644.868 eV to the level's depth.

A hole in O10's 1s shell, on a 2×2×1 mesh. The settings with the hole are below, and then the last cycles without it and with it.

```
ENCUT = 450
LREAL = Auto
NBANDS = 251
ISMEAR = 0
SIGMA = 0.03
METAGGA = R2SCAN
ICORELEVEL = 2
CLNT = 1
CLN = 1
CLL = 0
CLZ = 1
NELECT = 480.0

       N       E                     dE             d eps       ncg     rms          rms(c)
DAV:   6    -0.718469695428E+03   -0.17155E-03   -0.19453E-03  2340   0.119E-01    0.924E-02
DAV:   7    -0.718469733039E+03   -0.37611E-04   -0.27222E-04  1860   0.424E-02
   1 F= -.71846973E+03 E0= -.71846973E+03  d E =-.311594E-15
the core state eigenenergies are
   1-  1s   -518.1806

       N       E                     dE             d eps       ncg     rms          rms(c)
DAV:  16    -0.845635645702E+03    0.11032E-03   -0.10927E-03  2415   0.972E-02    0.510E-02
DAV:  17    -0.845635609647E+03    0.36055E-04   -0.30332E-04  1935   0.631E-02
   1 F= -.84563561E+03 E0= -.84563561E+03  d E =-.676857E-27
```

VASP's list of core levels for the supercell without the hole has it at -518.1806 eV. So the hole adds (-845.636) − (-718.470) + (-518.181) + 0.518 = -644.829 eV to the level's depth.

A hole in O12's 1s shell, on a 2×2×1 mesh. The settings with the hole are below, and then the last cycles without it and with it.

```
ENCUT = 450
LREAL = Auto
NBANDS = 251
ISMEAR = 0
SIGMA = 0.03
METAGGA = R2SCAN
ICORELEVEL = 2
CLNT = 1
CLN = 1
CLL = 0
CLZ = 1
NELECT = 480.0

       N       E                     dE             d eps       ncg     rms          rms(c)
DAV:   6    -0.718455617033E+03   -0.17475E-03   -0.19466E-03  2355   0.120E-01    0.944E-02
DAV:   7    -0.718455656713E+03   -0.39680E-04   -0.27891E-04  1905   0.418E-02
   1 F= -.71845566E+03 E0= -.71845566E+03  d E =-.487343E-16
the core state eigenenergies are
   1-  1s   -518.6668

       N       E                     dE             d eps       ncg     rms          rms(c)
DAV:  17    -0.845326078011E+03    0.82387E-04   -0.22853E-04  1665   0.691E-02    0.348E-02
DAV:  18    -0.845326066731E+03    0.11279E-04   -0.31432E-04  1800   0.521E-02
   1 F= -.84532607E+03 E0= -.84532607E+03  d E =-.266914E-27
```

VASP's list of core levels for the supercell without the hole has it at -518.6668 eV. So the hole adds (-845.326) − (-718.456) + (-518.667) + 0.518 = -645.019 eV to the level's depth.

A hole in O18's 1s shell, on a 2×2×1 mesh. The settings with the hole are below, and then the last cycles without it and with it.

```
ENCUT = 450
LREAL = Auto
NBANDS = 251
ISMEAR = 0
SIGMA = 0.03
METAGGA = R2SCAN
ICORELEVEL = 2
CLNT = 1
CLN = 1
CLL = 0
CLZ = 1
NELECT = 480.0

       N       E                     dE             d eps       ncg     rms          rms(c)
DAV:   6    -0.718464774715E+03   -0.14172E-03   -0.22926E-03  2280   0.125E-01    0.928E-02
DAV:   7    -0.718464830076E+03   -0.55361E-04   -0.32503E-04  1905   0.440E-02
   1 F= -.71846483E+03 E0= -.71846483E+03  d E =-.777320E-17
the core state eigenenergies are
   1-  1s   -517.6957

       N       E                     dE             d eps       ncg     rms          rms(c)
DAV:  17    -0.845913455404E+03    0.16318E-03   -0.38589E-04  2115   0.107E-01    0.512E-02
DAV:  18    -0.845913478355E+03   -0.22950E-04   -0.55900E-04  2115   0.681E-02
   1 F= -.84591348E+03 E0= -.84591348E+03  d E =-.111959E-15
```

VASP's list of core levels for the supercell without the hole has it at -517.6957 eV. So the hole adds (-845.913) − (-718.465) + (-517.696) + 0.518 = -644.627 eV to the level's depth.

A hole in K3's 2p shell, on a 2×2×1 mesh. The settings with the hole are below, and then the last cycles without it and with it.

```
ENCUT = 450
LREAL = Auto
NBANDS = 252
ISMEAR = 0
SIGMA = 0.03
NELECT = 482.0
METAGGA = R2SCAN
ICORELEVEL = 2
CLNT = 2
CLN = 2
CLL = 1
CLZ = 1

       N       E                     dE             d eps       ncg     rms          rms(c)
DAV:   6    -0.721020238459E+03   -0.55496E-04   -0.24686E-03  2730   0.151E-01    0.111E-01
DAV:   7    -0.721020292704E+03   -0.54245E-04   -0.54113E-04  2025   0.601E-02
   1 F= -.72102029E+03 E0= -.72102029E+03  d E =-.989764E-14
the core state eigenenergies are
  37-  1s  -3553.1740  2s   -357.7036  2p   -284.6549

       N       E                     dE             d eps       ncg     rms          rms(c)
DAV:  18    -0.859521121588E+03    0.14158E-03   -0.27233E-04  1890   0.945E-02    0.582E-02
DAV:  19    -0.859521059878E+03    0.61710E-04   -0.40282E-04  1995   0.767E-02
   1 F= -.85952106E+03 E0= -.85952106E+03  d E =-.431296E-16
```

VASP's list of core levels for the supercell without the hole has it at -284.6549 eV. So the hole adds (-859.521) − (-721.020) + (-284.655) + 0.518 = -422.638 eV to the level's depth.

A hole in K4's 2p shell, on a 2×2×1 mesh. The settings with the hole are below, and then the last cycles without it and with it.

```
ENCUT = 450
LREAL = Auto
NBANDS = 252
ISMEAR = 0
SIGMA = 0.03
NELECT = 482.0
METAGGA = R2SCAN
ICORELEVEL = 2
CLNT = 2
CLN = 2
CLL = 1
CLZ = 1

       N       E                     dE             d eps       ncg     rms          rms(c)
DAV:   6    -0.721006932558E+03   -0.23187E-03   -0.19154E-03  2715   0.107E-01    0.101E-01
DAV:   7    -0.721006973342E+03   -0.40783E-04   -0.25117E-04  1755   0.399E-02
   1 F= -.72100697E+03 E0= -.72100697E+03  d E =-.758776E-11
the core state eigenenergies are
  37-  1s  -3553.3271  2s   -357.8514  2p   -284.8033

       N       E                     dE             d eps       ncg     rms          rms(c)
DAV:  13    -0.859381758129E+03   -0.12169E-04   -0.13629E-03  2580   0.101E-01    0.910E-02
DAV:  14    -0.859381696854E+03    0.61275E-04   -0.46758E-04  1965   0.664E-02
   1 F= -.85938170E+03 E0= -.85938170E+03  d E =-.228757E-25
```

VASP's list of core levels for the supercell without the hole has it at -284.8033 eV. So the hole adds (-859.382) − (-721.007) + (-284.803) + 0.518 = -422.660 eV to the level's depth.

A hole in K5's 2p shell, on a 2×2×1 mesh. The settings with the hole are below, and then the last cycles without it and with it.

```
ENCUT = 450
LREAL = Auto
NBANDS = 252
ISMEAR = 0
SIGMA = 0.03
NELECT = 482.0
METAGGA = R2SCAN
ICORELEVEL = 2
CLNT = 2
CLN = 2
CLL = 1
CLZ = 1

       N       E                     dE             d eps       ncg     rms          rms(c)
DAV:   7    -0.720979718750E+03   -0.72623E-04   -0.69323E-04  2040   0.630E-02    0.737E-02
DAV:   8    -0.720979758930E+03   -0.40181E-04   -0.90635E-05  1230   0.517E-02
   1 F= -.72097976E+03 E0= -.72097976E+03  d E =-.324723E-15
the core state eigenenergies are
  37-  1s  -3553.6475  2s   -358.1623  2p   -285.1152

       N       E                     dE             d eps       ncg     rms          rms(c)
DAV:  18    -0.858903362837E+03    0.98803E-04   -0.49503E-04  2220   0.824E-02    0.566E-02
DAV:  19    -0.858903317836E+03    0.45002E-04   -0.17810E-04  1470   0.451E-02
   1 F= -.85890332E+03 E0= -.85890332E+03  d E =-.543474E-18
```

VASP's list of core levels for the supercell without the hole has it at -285.1152 eV. So the hole adds (-858.903) − (-720.980) + (-285.115) + 0.518 = -422.521 eV to the level's depth.

A hole in K6's 2p shell, on a 2×2×1 mesh. The settings with the hole are below, and then the last cycles without it and with it.

```
ENCUT = 450
LREAL = Auto
NBANDS = 252
ISMEAR = 0
SIGMA = 0.03
NELECT = 482.0
METAGGA = R2SCAN
ICORELEVEL = 2
CLNT = 2
CLN = 2
CLL = 1
CLZ = 1

       N       E                     dE             d eps       ncg     rms          rms(c)
DAV:   7    -0.721008072643E+03   -0.72644E-04   -0.65956E-04  2055   0.655E-02    0.723E-02
DAV:   8    -0.721008103730E+03   -0.31086E-04   -0.75035E-05  1200   0.540E-02
   1 F= -.72100810E+03 E0= -.72100810E+03  d E =-.117221E-12
the core state eigenenergies are
  37-  1s  -3553.1123  2s   -357.6436  2p   -284.5948

       N       E                     dE             d eps       ncg     rms          rms(c)
DAV:  17    -0.859510990212E+03    0.14736E-03   -0.58264E-04  2280   0.108E-01    0.632E-02
DAV:  18    -0.859510920685E+03    0.69526E-04   -0.30042E-04  1875   0.706E-02
   1 F= -.85951092E+03 E0= -.85951092E+03  d E =-.743720E-15
```

VASP's list of core levels for the supercell without the hole has it at -284.5948 eV. So the hole adds (-859.511) − (-721.008) + (-284.595) + 0.518 = -422.580 eV to the level's depth.

A hole in K7's 2p shell, on a 2×2×1 mesh. The settings with the hole are below, and then the last cycles without it and with it.

```
ENCUT = 450
LREAL = Auto
NBANDS = 252
ISMEAR = 0
SIGMA = 0.03
NELECT = 482.0
METAGGA = R2SCAN
ICORELEVEL = 2
CLNT = 2
CLN = 2
CLL = 1
CLZ = 1

       N       E                     dE             d eps       ncg     rms          rms(c)
DAV:   6    -0.720976522415E+03   -0.11728E-03   -0.24636E-03  2670   0.144E-01    0.103E-01
DAV:   7    -0.720976517912E+03    0.45027E-05   -0.34973E-04  2040   0.579E-02
   1 F= -.72097652E+03 E0= -.72097652E+03  d E =-.914128E-25
the core state eigenenergies are
  37-  1s  -3553.5514  2s   -358.0638  2p   -285.0170

       N       E                     dE             d eps       ncg     rms          rms(c)
DAV:  13    -0.858960133362E+03    0.39973E-04   -0.75298E-04  2550   0.977E-02    0.220E-01
DAV:  14    -0.858960076606E+03    0.56756E-04   -0.16814E-04  1440   0.588E-02
   1 F= -.85896008E+03 E0= -.85896008E+03  d E =-.284156E-13
```

VASP's list of core levels for the supercell without the hole has it at -285.0170 eV. So the hole adds (-858.960) − (-720.977) + (-285.017) + 0.518 = -422.483 eV to the level's depth.

A hole in K8's 2p shell, on a 2×2×1 mesh. The settings with the hole are below, and then the last cycles without it and with it.

```
ENCUT = 450
LREAL = Auto
NBANDS = 252
ISMEAR = 0
SIGMA = 0.03
NELECT = 482.0
METAGGA = R2SCAN
ICORELEVEL = 2
CLNT = 2
CLN = 2
CLL = 1
CLZ = 1

       N       E                     dE             d eps       ncg     rms          rms(c)
DAV:   6    -0.721020160283E+03   -0.62000E-04   -0.24474E-03  2730   0.148E-01    0.109E-01
DAV:   7    -0.721020210366E+03   -0.50083E-04   -0.51285E-04  2040   0.593E-02
   1 F= -.72102021E+03 E0= -.72102021E+03  d E =-.150897E-21
the core state eigenenergies are
  37-  1s  -3553.1730  2s   -357.7027  2p   -284.6541

       N       E                     dE             d eps       ncg     rms          rms(c)
DAV:  17    -0.859521722201E+03    0.19759E-03   -0.69150E-04  2295   0.129E-01    0.808E-02
DAV:  18    -0.859521718845E+03    0.33566E-05   -0.53336E-04  2070   0.605E-02
   1 F= -.85952172E+03 E0= -.85952172E+03  d E =-.271672E-17
```

VASP's list of core levels for the supercell without the hole has it at -284.6541 eV. So the hole adds (-859.522) − (-721.020) + (-284.654) + 0.518 = -422.638 eV to the level's depth.

A hole in Se3's 3d shell, on a 2×2×1 mesh. The settings with the hole are below, and then the last cycles without it and with it.

```
ENCUT = 450
LREAL = Auto
NBANDS = 251
ISMEAR = 0
SIGMA = 0.03
METAGGA = R2SCAN
ICORELEVEL = 2
CLNT = 3
CLN = 3
CLL = 2
CLZ = 1
NELECT = 480.0

       N       E                     dE             d eps       ncg     rms          rms(c)
DAV:   6    -0.718470151048E+03   -0.19512E-03   -0.18588E-03  2235   0.106E-01    0.849E-02
DAV:   7    -0.718470190858E+03   -0.39810E-04   -0.19493E-04  1590   0.354E-02
   1 F= -.71847019E+03 E0= -.71847019E+03  d E =-.104553E-14
the core state eigenenergies are
  55-  1s -12574.6086  2s  -1628.4368  2p  -1436.3450  3s   -220.6307  3p   -159.3187
       3d    -57.5387

       N       E                     dE             d eps       ncg     rms          rms(c)
DAV:  15    -0.761132937124E+03    0.14668E-03   -0.11941E-03  2490   0.147E-01    0.405E-02
DAV:  16    -0.761132972737E+03   -0.35613E-04   -0.56872E-04  2160   0.607E-02
   1 F= -.76113297E+03 E0= -.76113297E+03  d E =-.426543E-12
```

VASP's list of core levels for the supercell without the hole has it at -57.5387 eV. So the hole adds (-761.133) − (-718.470) + (-57.539) + 0.518 = -99.684 eV to the level's depth.

A hole in Se4's 3d shell, on a 2×2×1 mesh. The settings with the hole are below, and then the last cycles without it and with it.

```
ENCUT = 450
LREAL = Auto
NBANDS = 251
ISMEAR = 0
SIGMA = 0.03
METAGGA = R2SCAN
ICORELEVEL = 2
CLNT = 3
CLN = 3
CLL = 2
CLZ = 1
NELECT = 480.0

       N       E                     dE             d eps       ncg     rms          rms(c)
DAV:   6    -0.718470254798E+03   -0.17117E-03   -0.19293E-03  2235   0.109E-01    0.863E-02
DAV:   7    -0.718470301054E+03   -0.46256E-04   -0.23384E-04  1785   0.375E-02
   1 F= -.71847030E+03 E0= -.71847030E+03  d E =-.816724E-15
the core state eigenenergies are
  55-  1s -12574.8919  2s  -1628.7157  2p  -1436.6250  3s   -220.8853  3p   -159.5728
       3d    -57.7915

       N       E                     dE             d eps       ncg     rms          rms(c)
DAV:  15    -0.760984044366E+03    0.15036E-03   -0.88038E-04  2160   0.915E-02    0.491E-02
DAV:  16    -0.760983996201E+03    0.48165E-04   -0.12697E-04  1215   0.583E-02
   1 F= -.76098400E+03 E0= -.76098400E+03  d E =-.917717E-21
```

VASP's list of core levels for the supercell without the hole has it at -57.7915 eV. So the hole adds (-760.984) − (-718.470) + (-57.791) + 0.518 = -99.787 eV to the level's depth.

A hole in Se6's 3d shell, on a 2×2×1 mesh. The settings with the hole are below, and then the last cycles without it and with it.

```
ENCUT = 450
LREAL = Auto
NBANDS = 251
ISMEAR = 0
SIGMA = 0.03
METAGGA = R2SCAN
ICORELEVEL = 2
CLNT = 3
CLN = 3
CLL = 2
CLZ = 1
NELECT = 480.0

       N       E                     dE             d eps       ncg     rms          rms(c)
DAV:   6    -0.718470805356E+03   -0.18307E-03   -0.17615E-03  2250   0.104E-01    0.857E-02
DAV:   7    -0.718470846130E+03   -0.40774E-04   -0.20046E-04  1605   0.365E-02
   1 F= -.71847085E+03 E0= -.71847085E+03  d E =-.821752E-15
the core state eigenenergies are
  55-  1s -12574.2912  2s  -1628.1231  2p  -1436.0303  3s   -220.3363  3p   -159.0247
       3d    -57.2458

       N       E                     dE             d eps       ncg     rms          rms(c)
DAV:  16    -0.761213915404E+03    0.19160E-03   -0.54273E-04  2205   0.136E-01    0.281E-02
DAV:  17    -0.761213912252E+03    0.31526E-05   -0.40114E-04  1995   0.706E-02
   1 F= -.76121391E+03 E0= -.76121391E+03  d E =-.956090E-14
```

VASP's list of core levels for the supercell without the hole has it at -57.2458 eV. So the hole adds (-761.214) − (-718.471) + (-57.246) + 0.518 = -99.471 eV to the level's depth.

A hole in Ag1's 3d shell, on a 2×2×1 mesh. The settings with the hole are below, and then the last cycles without it and with it.

```
ENCUT = 450
LREAL = Auto
NBANDS = 255
ISMEAR = 0
SIGMA = 0.03
NELECT = 488.0
METAGGA = R2SCAN
ICORELEVEL = 2
CLNT = 4
CLN = 3
CLL = 2
CLZ = 1

       N       E                     dE             d eps       ncg     rms          rms(c)
DAV:   6    -0.716343914736E+03   -0.21218E-03   -0.17957E-03  2820   0.138E-01    0.855E-02
DAV:   7    -0.716343963793E+03   -0.49057E-04   -0.27264E-04  1815   0.446E-02
   1 F= -.71634396E+03 E0= -.71634396E+03  d E =-.962343E-22
the core state eigenenergies are
  67-  1s -25429.6615  2s  -3763.0930  2p  -3380.7584  3s   -695.8994  3p   -569.0671
       3d   -368.9986

       N       E                     dE             d eps       ncg     rms          rms(c)
DAV:  14    -0.114096956266E+04    0.16329E-03   -0.26113E-03  2565   0.152E-01    0.788E-02
DAV:  15    -0.114096949361E+04    0.69053E-04   -0.54274E-04  2325   0.718E-02
   1 F= -.11409695E+04 E0= -.11409695E+04  d E =-.426160E-26
```

VASP's list of core levels for the supercell without the hole has it at -368.9986 eV. So the hole adds (-1140.969) − (-716.344) + (-368.999) + 0.518 = -793.106 eV to the level's depth.

A hole in Ag2's 3d shell, on a 2×2×1 mesh. The settings with the hole are below, and then the last cycles without it and with it.

```
ENCUT = 450
LREAL = Auto
NBANDS = 255
ISMEAR = 0
SIGMA = 0.03
NELECT = 488.0
METAGGA = R2SCAN
ICORELEVEL = 2
CLNT = 4
CLN = 3
CLL = 2
CLZ = 1

       N       E                     dE             d eps       ncg     rms          rms(c)
DAV:   8    -0.716339588823E+03   -0.72231E-04   -0.76965E-05  1290   0.400E-02    0.265E-02
DAV:   9    -0.716339633617E+03   -0.44794E-04   -0.12972E-04  1590   0.338E-02
   1 F= -.71633963E+03 E0= -.71633963E+03  d E =-.504930E-14
the core state eigenenergies are
  67-  1s -25430.4375  2s  -3763.9006  2p  -3381.5652  3s   -696.6958  3p   -569.8637
       3d   -369.7978

       N       E                     dE             d eps       ncg     rms          rms(c)
DAV:  15    -0.114028869201E+04    0.85601E-04   -0.14734E-03  2205   0.106E-01    0.543E-02
DAV:  16    -0.114028869624E+04   -0.42282E-05   -0.37365E-04  2085   0.707E-02
   1 F= -.11402887E+04 E0= -.11402887E+04  d E =-.215308E-27
```

VASP's list of core levels for the supercell without the hole has it at -369.7978 eV. So the hole adds (-1140.289) − (-716.340) + (-369.798) + 0.518 = -793.229 eV to the level's depth.

A hole in Ag3's 3d shell, on a 2×2×1 mesh. The settings with the hole are below, and then the last cycles without it and with it.

```
ENCUT = 450
LREAL = Auto
NBANDS = 255
ISMEAR = 0
SIGMA = 0.03
NELECT = 488.0
METAGGA = R2SCAN
ICORELEVEL = 2
CLNT = 4
CLN = 3
CLL = 2
CLZ = 1

       N       E                     dE             d eps       ncg     rms          rms(c)
DAV:   6    -0.716343947360E+03   -0.19510E-03   -0.17826E-03  2805   0.137E-01    0.862E-02
DAV:   7    -0.716344001408E+03   -0.54049E-04   -0.29397E-04  1830   0.462E-02
   1 F= -.71634400E+03 E0= -.71634400E+03  d E =-.995219E-22
the core state eigenenergies are
  67-  1s -25429.6614  2s  -3763.0929  2p  -3380.7583  3s   -695.8992  3p   -569.0669
       3d   -368.9984

       N       E                     dE             d eps       ncg     rms          rms(c)
DAV:  16    -0.114096809077E+04    0.92714E-04   -0.39984E-04  1935   0.102E-01    0.281E-02
DAV:  17    -0.114096810393E+04   -0.13158E-04   -0.28385E-04  1755   0.484E-02
   1 F= -.11409681E+04 E0= -.11409681E+04  d E =-.635230E-29
```

VASP's list of core levels for the supercell without the hole has it at -368.9984 eV. So the hole adds (-1140.968) − (-716.344) + (-368.998) + 0.518 = -793.105 eV to the level's depth.

| Site | Depth (eV) | Hole taken from | What it adds (eV) | Sum (eV) |
| --- | --- | --- | --- | --- |
| O1 | 518.279 | O1 | -645.159 | -126.879 |
| O2 | 518.326 | O12 | -645.019 | -126.694 |
| O3 | 517.851 | O10 | -644.829 | -126.978 |
| O4 | 517.816 | O8 | -644.868 | -127.051 |
| O5 | 518.051 | O5 | -644.977 | -126.926 |
| O6 | 517.693 | O7 | -644.854 | -127.161 |
| O7 | 517.692 | O7 | -644.854 | -127.162 |
| O8 | 517.815 | O8 | -644.868 | -127.052 |
| O9 | 518.051 | O5 | -644.977 | -126.926 |
| O10 | 517.853 | O10 | -644.829 | -126.976 |
| O11 | 518.283 | O1 | -645.159 | -126.876 |
| O12 | 518.327 | O12 | -645.019 | -126.693 |
| O13 | 517.439 | O18 | -644.627 | -127.188 |
| O14 | 517.378 | O18 | -644.627 | -127.248 |
| O15 | 517.410 | O18 | -644.627 | -127.216 |
| O16 | 517.410 | O18 | -644.627 | -127.216 |
| O17 | 517.438 | O18 | -644.627 | -127.188 |
| O18 | 517.378 | O18 | -644.627 | -127.248 |
| K1 | 284.526 | K6 | -422.580 | -138.054 |
| K2 | 285.036 | K5 | -422.521 | -137.485 |
| K3 | 284.591 | K3 | -422.638 | -138.047 |
| K4 | 284.737 | K4 | -422.660 | -137.923 |
| K5 | 285.038 | K5 | -422.521 | -137.483 |
| K6 | 284.525 | K6 | -422.580 | -138.054 |
| K7 | 284.948 | K7 | -422.483 | -137.534 |
| K8 | 284.591 | K8 | -422.638 | -138.047 |
| K9 | 284.950 | K7 | -422.483 | -137.533 |
| Se1 | 57.564 | Se4 | -99.787 | -42.224 |
| Se2 | 57.313 | Se3 | -99.684 | -42.371 |
| Se3 | 57.313 | Se3 | -99.684 | -42.371 |
| Se4 | 57.566 | Se4 | -99.787 | -42.222 |
| Se5 | 57.034 | Se6 | -99.471 | -42.437 |
| Se6 | 57.034 | Se6 | -99.471 | -42.437 |
| Ag1 | 368.841 | Ag1 | -793.106 | -424.265 |
| Ag2 | 369.645 | Ag2 | -793.229 | -423.584 |
| Ag3 | 368.841 | Ag3 | -793.105 | -424.264 |

### K2SeO4, a competing phase

Within 0.02 Å its space group is Pna21, and its cell of 84 atoms has these vectors in Å, which fix x, y and z: a₁ = (0.0000, 0.0000, -5.9453); a₂ = (0.0000, -10.2904, 0.0000); a₃ = (-22.6411, 0.0000, 0.0000). Each atom's number in VASP's tables for this cell (a supercell has its own), its site and its fractional coordinates are:

(This output is printed above, under “NMR shieldings of K3AgSe2O6, polymorph F2”.)

(This table is printed above, under “NMR shieldings of K3AgSe2O6, polymorph F2”.)

The ground state in r²SCAN, on a 4×3×1 mesh, where the highest filled level is at 0.9046 and the lowest empty one at 5.6850 eV. Its core levels, by atom, are:

```
       N       E                     dE             d eps       ncg     rms          rms(c)
DAV:   9    -0.794055823305E+03   -0.17264E-05   -0.82606E-06  3560   0.155E-02
   1 F= -.79405582E+03 E0= -.79405582E+03  d E =-.734567E-28

the core state eigenenergies are
   1-  1s   -515.8727
   2-  1s   -515.8727
   3-  1s   -515.8727
   4-  1s   -515.8727
   5-  1s   -515.9182
   6-  1s   -515.9182
   7-  1s   -515.9182
   8-  1s   -515.9182
   9-  1s   -515.9459
  10-  1s   -515.9459
  11-  1s   -515.9459
  12-  1s   -515.9459
  13-  1s   -515.9129
  14-  1s   -515.9129
  15-  1s   -515.9129
  16-  1s   -515.9129
  17-  1s   -515.8688
  18-  1s   -515.8688
  19-  1s   -515.8688
  20-  1s   -515.8688
  21-  1s   -515.8730
  22-  1s   -515.8730
  23-  1s   -515.8730
  24-  1s   -515.8730
  25-  1s   -515.8774
  26-  1s   -515.8774
  27-  1s   -515.8774
  28-  1s   -515.8774
  29-  1s   -515.9276
  30-  1s   -515.9276
  31-  1s   -515.9276
  32-  1s   -515.9276
  33-  1s   -515.9187
  34-  1s   -515.9187
  35-  1s   -515.9187
  36-  1s   -515.9187
  37-  1s   -515.8553
  38-  1s   -515.8553
  39-  1s   -515.8553
  40-  1s   -515.8553
  41-  1s   -515.9650
  42-  1s   -515.9650
  43-  1s   -515.9650
  44-  1s   -515.9650
  45-  1s   -515.9325
  46-  1s   -515.9325
  47-  1s   -515.9325
  48-  1s   -515.9325
  49-  1s  -3551.5114  2s   -356.0140  2p   -282.9681
  50-  1s  -3551.5114  2s   -356.0140  2p   -282.9681
  51-  1s  -3551.5114  2s   -356.0140  2p   -282.9681
  52-  1s  -3551.5114  2s   -356.0140  2p   -282.9681
  53-  1s  -3551.5050  2s   -356.0075  2p   -282.9616
  54-  1s  -3551.5050  2s   -356.0075  2p   -282.9616
  55-  1s  -3551.5050  2s   -356.0075  2p   -282.9616
  56-  1s  -3551.5050  2s   -356.0075  2p   -282.9616
  57-  1s  -3551.4245  2s   -355.9297  2p   -282.8835
  58-  1s  -3551.4245  2s   -355.9297  2p   -282.8835
  59-  1s  -3551.4245  2s   -355.9297  2p   -282.8835
  60-  1s  -3551.4245  2s   -355.9297  2p   -282.8835
  61-  1s  -3550.8236  2s   -355.3426  2p   -282.2950
  62-  1s  -3550.8236  2s   -355.3426  2p   -282.2950
  63-  1s  -3550.8236  2s   -355.3426  2p   -282.2950
  64-  1s  -3550.8236  2s   -355.3426  2p   -282.2950
  65-  1s  -3550.7915  2s   -355.3117  2p   -282.2640
  66-  1s  -3550.7915  2s   -355.3117  2p   -282.2640
  67-  1s  -3550.7915  2s   -355.3117  2p   -282.2640
  68-  1s  -3550.7915  2s   -355.3117  2p   -282.2640
  69-  1s  -3550.7539  2s   -355.2754  2p   -282.2276
  70-  1s  -3550.7539  2s   -355.2754  2p   -282.2276
  71-  1s  -3550.7539  2s   -355.2754  2p   -282.2276
  72-  1s  -3550.7539  2s   -355.2754  2p   -282.2276
  73-  1s -12573.1291  2s  -1626.8768  2p  -1434.7806  3s   -219.3672  3p   -158.0579
       3d    -56.2672
  74-  1s -12573.1291  2s  -1626.8768  2p  -1434.7806  3s   -219.3672  3p   -158.0579
       3d    -56.2672
  75-  1s -12573.1291  2s  -1626.8768  2p  -1434.7806  3s   -219.3672  3p   -158.0579
       3d    -56.2672
  76-  1s -12573.1291  2s  -1626.8768  2p  -1434.7806  3s   -219.3672  3p   -158.0579
       3d    -56.2672
  77-  1s -12573.1391  2s  -1626.8843  2p  -1434.7886  3s   -219.3661  3p   -158.0565
       3d    -56.2652
  78-  1s -12573.1391  2s  -1626.8843  2p  -1434.7886  3s   -219.3661  3p   -158.0565
       3d    -56.2652
  79-  1s -12573.1391  2s  -1626.8843  2p  -1434.7886  3s   -219.3661  3p   -158.0565
       3d    -56.2652
  80-  1s -12573.1391  2s  -1626.8843  2p  -1434.7886  3s   -219.3661  3p   -158.0565
       3d    -56.2652
  81-  1s -12573.1198  2s  -1626.8659  2p  -1434.7700  3s   -219.3505  3p   -158.0410
       3d    -56.2499
  82-  1s -12573.1198  2s  -1626.8659  2p  -1434.7700  3s   -219.3505  3p   -158.0410
       3d    -56.2499
  83-  1s -12573.1198  2s  -1626.8659  2p  -1434.7700  3s   -219.3505  3p   -158.0410
       3d    -56.2499
  84-  1s -12573.1198  2s  -1626.8659  2p  -1434.7700  3s   -219.3505  3p   -158.0410
       3d    -56.2499
```

The ground state in LAK, on a 4×3×1 mesh, where the highest filled level is at 0.9087 and the lowest empty one at 5.7382 eV. Its core levels, by atom, are:

```
       N       E                     dE             d eps       ncg     rms          rms(c)
DAV:   9    -0.187677012654E+03    0.28763E-05   -0.96949E-06  3560   0.165E-02
   1 F= -.18767701E+03 E0= -.18767701E+03  d E =-.473506E-33

the core state eigenenergies are
   1-  1s   -516.5900
   2-  1s   -516.5900
   3-  1s   -516.5900
   4-  1s   -516.5900
   5-  1s   -516.6410
   6-  1s   -516.6410
   7-  1s   -516.6410
   8-  1s   -516.6410
   9-  1s   -516.6631
  10-  1s   -516.6631
  11-  1s   -516.6631
  12-  1s   -516.6631
  13-  1s   -516.6359
  14-  1s   -516.6359
  15-  1s   -516.6359
  16-  1s   -516.6359
  17-  1s   -516.5822
  18-  1s   -516.5822
  19-  1s   -516.5822
  20-  1s   -516.5822
  21-  1s   -516.5941
  22-  1s   -516.5941
  23-  1s   -516.5941
  24-  1s   -516.5941
  25-  1s   -516.5970
  26-  1s   -516.5970
  27-  1s   -516.5970
  28-  1s   -516.5970
  29-  1s   -516.6452
  30-  1s   -516.6452
  31-  1s   -516.6452
  32-  1s   -516.6452
  33-  1s   -516.6437
  34-  1s   -516.6437
  35-  1s   -516.6437
  36-  1s   -516.6437
  37-  1s   -516.5730
  38-  1s   -516.5730
  39-  1s   -516.5730
  40-  1s   -516.5730
  41-  1s   -516.6834
  42-  1s   -516.6834
  43-  1s   -516.6834
  44-  1s   -516.6834
  45-  1s   -516.6469
  46-  1s   -516.6469
  47-  1s   -516.6469
  48-  1s   -516.6469
  49-  1s  -3557.5673  2s   -359.0226  2p   -286.0193
  50-  1s  -3557.5673  2s   -359.0226  2p   -286.0193
  51-  1s  -3557.5673  2s   -359.0226  2p   -286.0193
  52-  1s  -3557.5673  2s   -359.0226  2p   -286.0193
  53-  1s  -3557.5592  2s   -359.0147  2p   -286.0114
  54-  1s  -3557.5592  2s   -359.0147  2p   -286.0114
  55-  1s  -3557.5592  2s   -359.0147  2p   -286.0114
  56-  1s  -3557.5592  2s   -359.0147  2p   -286.0114
  57-  1s  -3557.4783  2s   -358.9364  2p   -285.9329
  58-  1s  -3557.4783  2s   -358.9364  2p   -285.9329
  59-  1s  -3557.4783  2s   -358.9364  2p   -285.9329
  60-  1s  -3557.4783  2s   -358.9364  2p   -285.9329
  61-  1s  -3556.8647  2s   -358.3347  2p   -285.3300
  62-  1s  -3556.8647  2s   -358.3347  2p   -285.3300
  63-  1s  -3556.8647  2s   -358.3347  2p   -285.3300
  64-  1s  -3556.8647  2s   -358.3347  2p   -285.3300
  65-  1s  -3556.8313  2s   -358.3025  2p   -285.2977
  66-  1s  -3556.8313  2s   -358.3025  2p   -285.2977
  67-  1s  -3556.8313  2s   -358.3025  2p   -285.2977
  68-  1s  -3556.8313  2s   -358.3025  2p   -285.2977
  69-  1s  -3556.7942  2s   -358.2666  2p   -285.2617
  70-  1s  -3556.7942  2s   -358.2666  2p   -285.2617
  71-  1s  -3556.7942  2s   -358.2666  2p   -285.2617
  72-  1s  -3556.7942  2s   -358.2666  2p   -285.2617
  73-  1s -12587.4859  2s  -1634.2356  2p  -1442.9478  3s   -222.8737  3p   -161.2549
       3d    -58.6815
  74-  1s -12587.4859  2s  -1634.2356  2p  -1442.9477  3s   -222.8736  3p   -161.2548
       3d    -58.6815
  75-  1s -12587.4859  2s  -1634.2356  2p  -1442.9477  3s   -222.8736  3p   -161.2548
       3d    -58.6815
  76-  1s -12587.4859  2s  -1634.2356  2p  -1442.9478  3s   -222.8737  3p   -161.2549
       3d    -58.6815
  77-  1s -12587.4949  2s  -1634.2422  2p  -1442.9549  3s   -222.8721  3p   -161.2531
       3d    -58.6791
  78-  1s -12587.4949  2s  -1634.2422  2p  -1442.9548  3s   -222.8720  3p   -161.2530
       3d    -58.6791
  79-  1s -12587.4949  2s  -1634.2422  2p  -1442.9548  3s   -222.8720  3p   -161.2530
       3d    -58.6791
  80-  1s -12587.4949  2s  -1634.2422  2p  -1442.9549  3s   -222.8721  3p   -161.2531
       3d    -58.6791
  81-  1s -12587.4751  2s  -1634.2231  2p  -1442.9356  3s   -222.8556  3p   -161.2367
       3d    -58.6629
  82-  1s -12587.4750  2s  -1634.2231  2p  -1442.9356  3s   -222.8556  3p   -161.2366
       3d    -58.6629
  83-  1s -12587.4750  2s  -1634.2231  2p  -1442.9356  3s   -222.8556  3p   -161.2366
       3d    -58.6629
  84-  1s -12587.4751  2s  -1634.2231  2p  -1442.9356  3s   -222.8556  3p   -161.2367
       3d    -58.6629
```

A level's depth is the highest filled level less its own energy:

| Site | Shell | Depth in r²SCAN (eV) | Depth in LAK (eV) |
| --- | --- | --- | --- |
| O1 | 1s | 516.777 | 517.499 |
| O2 | 1s | 516.823 | 517.550 |
| O3 | 1s | 516.851 | 517.572 |
| O4 | 1s | 516.817 | 517.545 |
| O5 | 1s | 516.773 | 517.491 |
| O6 | 1s | 516.778 | 517.503 |
| O7 | 1s | 516.782 | 517.506 |
| O8 | 1s | 516.832 | 517.554 |
| O9 | 1s | 516.823 | 517.552 |
| O10 | 1s | 516.760 | 517.482 |
| O11 | 1s | 516.870 | 517.592 |
| O12 | 1s | 516.837 | 517.556 |
| K1 | 2p | 283.873 | 286.928 |
| K2 | 2p | 283.866 | 286.920 |
| K3 | 2p | 283.788 | 286.842 |
| K4 | 2p | 283.200 | 286.239 |
| K5 | 2p | 283.169 | 286.206 |
| K6 | 2p | 283.132 | 286.170 |
| Se1 | 3d | 57.172 | 59.590 |
| Se2 | 3d | 57.170 | 59.588 |
| Se3 | 3d | 57.154 | 59.572 |

Its holes are made in a supercell of 168 atoms, in which a hole's images lie at least 11.9 Å away. The electron leaves the cell, whose charge a uniform background cancels.

The charge's images are screened by the electrons' permittivity, which r²SCAN gives, for independent particles and at zero frequency, as:

```
  frequency dependent      REAL DIELECTRIC FUNCTION (independent particle, no local field effects) density-density
     E(ev)        X           Y           Z
  ------------------------------------------------
    0.000000    2.785223    2.733003    2.737325
```

Only the diagonal is shown and used.

With it, Ewald's sum for a point charge in this supercell gives 0.424 eV, which the images have taken off the hole's energy and is added back.

A hole in O2's 1s shell, on a 2×2×1 mesh. The settings with the hole are below, and then the last cycles without it and with it.

```
ENCUT = 450
LREAL = Auto
NBANDS = 554
ISMEAR = 0
SIGMA = 0.03
METAGGA = R2SCAN
ICORELEVEL = 2
CLNT = 1
CLN = 1
CLL = 0
CLZ = 1
NELECT = 1056.0

       N       E                     dE             d eps       ncg     rms          rms(c)
DAV:   7    -0.146184668712E+04   -0.41769E-03   -0.47032E-04  2985   0.321E-02    0.323E-02
DAV:   8    -0.146184669281E+04   -0.56898E-05   -0.13641E-04  2400   0.277E-02
   1 F= -.14618467E+04 E0= -.14618467E+04  d E =-.843435E-17
the core state eigenenergies are
   1-  1s   -519.2241

       N       E                     dE             d eps       ncg     rms          rms(c)
DAV:  23    -0.158724706778E+04    0.18473E-03   -0.54390E-04  3615   0.708E-02    0.230E-02
DAV:  24    -0.158724706147E+04    0.63058E-05   -0.36519E-04  3285   0.382E-02
   1 F= -.15872471E+04 E0= -.15872471E+04  d E =-.687758E-26
```

VASP's list of core levels for the supercell without the hole has it at -519.2241 eV. So the hole adds (-1587.247) − (-1461.847) + (-519.224) + 0.424 = -644.201 eV to the level's depth.

A hole in O11's 1s shell, on a 2×2×1 mesh. The settings with the hole are below, and then the last cycles without it and with it.

```
ENCUT = 450
LREAL = Auto
NBANDS = 554
ISMEAR = 0
SIGMA = 0.03
METAGGA = R2SCAN
ICORELEVEL = 2
CLNT = 1
CLN = 1
CLL = 0
CLZ = 1
NELECT = 1056.0

       N       E                     dE             d eps       ncg     rms          rms(c)
DAV:   7    -0.146184500879E+04   -0.34700E-03   -0.36815E-04  2880   0.301E-02    0.270E-02
DAV:   8    -0.146184504127E+04   -0.32482E-04   -0.11254E-04  2400   0.226E-02
   1 F= -.14618450E+04 E0= -.14618450E+04  d E =-.687217E-16
the core state eigenenergies are
   1-  1s   -519.2697

       N       E                     dE             d eps       ncg     rms          rms(c)
DAV:  20    -0.158720898310E+04    0.60520E-03   -0.18078E-03  4590   0.981E-02    0.618E-02
DAV:  21    -0.158720883023E+04    0.15287E-03   -0.49449E-04  3705   0.589E-02
   1 F= -.15872088E+04 E0= -.15872088E+04  d E =-.161821E-11
```

VASP's list of core levels for the supercell without the hole has it at -519.2697 eV. So the hole adds (-1587.209) − (-1461.845) + (-519.270) + 0.424 = -644.210 eV to the level's depth.

A hole in K3's 2p shell, on a 2×2×1 mesh. The settings with the hole are below, and then the last cycles without it and with it.

```
ENCUT = 450
LREAL = Auto
NBANDS = 555
ISMEAR = 0
SIGMA = 0.03
NELECT = 1058.0
METAGGA = R2SCAN
ICORELEVEL = 2
CLNT = 2
CLN = 2
CLL = 1
CLZ = 1

       N       E                     dE             d eps       ncg     rms          rms(c)
DAV:   7    -0.146434743091E+04   -0.54244E-03   -0.69681E-04  3435   0.655E-02    0.428E-02
DAV:   8    -0.146434742698E+04    0.39322E-05   -0.22366E-04  2445   0.435E-02
   1 F= -.14643474E+04 E0= -.14643474E+04  d E =-.437450E-11
the core state eigenenergies are
  97-  1s  -3554.5378  2s   -359.0503  2p   -286.0035

       N       E                     dE             d eps       ncg     rms          rms(c)
DAV:  19    -0.160102272321E+04    0.22248E-03   -0.46211E-03  5280   0.123E-01    0.145E-01
DAV:  20    -0.160102266382E+04    0.59383E-04   -0.31836E-04  3075   0.328E-02
   1 F= -.16010227E+04 E0= -.16010227E+04  d E =-.279478E-30
```

VASP's list of core levels for the supercell without the hole has it at -286.0035 eV. So the hole adds (-1601.023) − (-1464.347) + (-286.003) + 0.424 = -422.255 eV to the level's depth.

A hole in K6's 2p shell, on a 2×2×1 mesh. The settings with the hole are below, and then the last cycles without it and with it.

```
ENCUT = 450
LREAL = Auto
NBANDS = 555
ISMEAR = 0
SIGMA = 0.03
NELECT = 1058.0
METAGGA = R2SCAN
ICORELEVEL = 2
CLNT = 2
CLN = 2
CLL = 1
CLZ = 1

       N       E                     dE             d eps       ncg     rms          rms(c)
DAV:   7    -0.146436924718E+04   -0.61843E-03   -0.97919E-04  3855   0.696E-02    0.517E-02
DAV:   8    -0.146436922752E+04    0.19662E-04   -0.26313E-04  2490   0.458E-02
   1 F= -.14643692E+04 E0= -.14643692E+04  d E =-.414208E-30
the core state eigenenergies are
  97-  1s  -3553.8583  2s   -358.3876  2p   -285.3390

       N       E                     dE             d eps       ncg     rms          rms(c)
DAV:  17    -0.160174744868E+04    0.46739E-03   -0.75618E-03  5130   0.174E-01    0.145E-01
DAV:  18    -0.160174728502E+04    0.16366E-03   -0.12915E-03  4485   0.639E-02
   1 F= -.16017473E+04 E0= -.16017473E+04  d E =-.606702E-20
```

VASP's list of core levels for the supercell without the hole has it at -285.3390 eV. So the hole adds (-1601.747) − (-1464.369) + (-285.339) + 0.424 = -422.293 eV to the level's depth.

A hole in Se1's 3d shell, on a 2×2×1 mesh. The settings with the hole are below, and then the last cycles without it and with it.

```
ENCUT = 450
LREAL = Auto
NBANDS = 554
ISMEAR = 0
SIGMA = 0.03
METAGGA = R2SCAN
ICORELEVEL = 2
CLNT = 3
CLN = 3
CLL = 2
CLZ = 1
NELECT = 1056.0

       N       E                     dE             d eps       ncg     rms          rms(c)
DAV:   7    -0.146184688932E+04   -0.32253E-03   -0.37378E-04  2820   0.287E-02    0.257E-02
DAV:   8    -0.146184691746E+04   -0.28144E-04   -0.12892E-04  2400   0.211E-02
   1 F= -.14618469E+04 E0= -.14618469E+04  d E =-.312968E-15
the core state eigenenergies are
 145-  1s -12576.3119  2s  -1630.0662  2p  -1437.9690  3s   -222.5710  3p   -161.2622
       3d    -59.4732

       N       E                     dE             d eps       ncg     rms          rms(c)
DAV:  19    -0.150222337780E+04    0.17340E-03   -0.79365E-04  3885   0.650E-02    0.479E-02
DAV:  20    -0.150222328663E+04    0.91171E-04   -0.19302E-04  2625   0.415E-02
   1 F= -.15022233E+04 E0= -.15022233E+04  d E =-.778031E-27
```

VASP's list of core levels for the supercell without the hole has it at -59.4732 eV. So the hole adds (-1502.223) − (-1461.847) + (-59.473) + 0.424 = -99.426 eV to the level's depth.

A hole in Se2's 3d shell, on a 2×2×1 mesh. The settings with the hole are below, and then the last cycles without it and with it.

```
ENCUT = 450
LREAL = Auto
NBANDS = 554
ISMEAR = 0
SIGMA = 0.03
METAGGA = R2SCAN
ICORELEVEL = 2
CLNT = 3
CLN = 3
CLL = 2
CLZ = 1
NELECT = 1056.0

       N       E                     dE             d eps       ncg     rms          rms(c)
DAV:   7    -0.146184684848E+04   -0.32180E-03   -0.37382E-04  2820   0.286E-02    0.256E-02
DAV:   8    -0.146184687596E+04   -0.27479E-04   -0.12583E-04  2400   0.209E-02
   1 F= -.14618469E+04 E0= -.14618469E+04  d E =-.289812E-15
the core state eigenenergies are
 145-  1s -12576.3211  2s  -1630.0728  2p  -1437.9761  3s   -222.5688  3p   -161.2598
       3d    -59.4700

       N       E                     dE             d eps       ncg     rms          rms(c)
DAV:  18    -0.150222794942E+04    0.30061E-03   -0.35797E-03  4860   0.108E-01    0.911E-02
DAV:  19    -0.150222778249E+04    0.16693E-03   -0.13881E-03  4305   0.644E-02
   1 F= -.15022278E+04 E0= -.15022278E+04  d E =-.809023E-13
```

VASP's list of core levels for the supercell without the hole has it at -59.4700 eV. So the hole adds (-1502.228) − (-1461.847) + (-59.470) + 0.424 = -99.427 eV to the level's depth.

| Site | Depth (eV) | Hole taken from | What it adds (eV) | Sum (eV) |
| --- | --- | --- | --- | --- |
| O1 | 516.777 | O2 | -644.201 | -127.423 |
| O2 | 516.823 | O2 | -644.201 | -127.378 |
| O3 | 516.851 | O2 | -644.201 | -127.350 |
| O4 | 516.817 | O2 | -644.201 | -127.383 |
| O5 | 516.773 | O2 | -644.201 | -127.427 |
| O6 | 516.778 | O2 | -644.201 | -127.423 |
| O7 | 516.782 | O2 | -644.201 | -127.419 |
| O8 | 516.832 | O2 | -644.201 | -127.369 |
| O9 | 516.823 | O2 | -644.201 | -127.377 |
| O10 | 516.760 | O2 | -644.201 | -127.441 |
| O11 | 516.870 | O11 | -644.210 | -127.340 |
| O12 | 516.837 | O2 | -644.201 | -127.364 |
| K1 | 283.873 | K3 | -422.255 | -138.382 |
| K2 | 283.866 | K3 | -422.255 | -138.389 |
| K3 | 283.788 | K3 | -422.255 | -138.467 |
| K4 | 283.200 | K6 | -422.293 | -139.094 |
| K5 | 283.169 | K6 | -422.293 | -139.125 |
| K6 | 283.132 | K6 | -422.293 | -139.161 |
| Se1 | 57.172 | Se1 | -99.426 | -42.254 |
| Se2 | 57.170 | Se2 | -99.427 | -42.257 |
| Se3 | 57.154 | Se2 | -99.427 | -42.273 |

### Ag2Se, a competing phase

Within 0.02 Å its space group is P212121, and its cell of 12 atoms has these vectors in Å, which fix x, y and z: a₁ = (4.4556, 0.0000, 0.0000); a₂ = (0.0000, 7.0376, 0.0000); a₃ = (0.0000, 0.0000, 7.5233). Each atom's number in VASP's tables for this cell (a supercell has its own), its site and its fractional coordinates are:

(This output is printed above, under “Field gradients at the nuclei of K3AgSe2O6, polymorph F2”.)

(This table is printed above, under “Field gradients at the nuclei of K3AgSe2O6, polymorph F2”.)

The ground state in r²SCAN, on a 8×5×5 mesh, where the Fermi level is at 5.2886 eV. Its core levels, by atom, are:

```
       N       E                     dE             d eps       ncg     rms          rms(c)
DAV:   9    -0.212803129805E+03    0.12601E-06   -0.50747E-06  5820   0.174E-02
   1 F= -.21280313E+03 E0= -.21280258E+03  d E =-.109546E-02

the core state eigenenergies are
   1-  1s -12567.4929  2s  -1621.4868  2p  -1429.3890  3s   -213.4558  3p   -152.1432
       3d    -50.3909
   2-  1s -12567.4929  2s  -1621.4868  2p  -1429.3890  3s   -213.4558  3p   -152.1432
       3d    -50.3909
   3-  1s -12567.4929  2s  -1621.4868  2p  -1429.3890  3s   -213.4558  3p   -152.1432
       3d    -50.3909
   4-  1s -12567.4929  2s  -1621.4868  2p  -1429.3890  3s   -213.4558  3p   -152.1432
       3d    -50.3909
   5-  1s -25426.4738  2s  -3759.9240  2p  -3377.5929  3s   -692.6501  3p   -565.8183
       3d   -365.7591
   6-  1s -25426.4817  2s  -3759.9370  2p  -3377.6056  3s   -692.6639  3p   -565.8322
       3d   -365.7732
   7-  1s -25426.4738  2s  -3759.9240  2p  -3377.5929  3s   -692.6501  3p   -565.8183
       3d   -365.7591
   8-  1s -25426.4817  2s  -3759.9370  2p  -3377.6056  3s   -692.6639  3p   -565.8322
       3d   -365.7732
   9-  1s -25426.4817  2s  -3759.9370  2p  -3377.6056  3s   -692.6639  3p   -565.8322
       3d   -365.7732
  10-  1s -25426.4738  2s  -3759.9240  2p  -3377.5929  3s   -692.6501  3p   -565.8183
       3d   -365.7591
  11-  1s -25426.4817  2s  -3759.9370  2p  -3377.6056  3s   -692.6639  3p   -565.8322
       3d   -365.7732
  12-  1s -25426.4738  2s  -3759.9240  2p  -3377.5929  3s   -692.6501  3p   -565.8183
       3d   -365.7591
```

The ground state in LAK, on a 8×5×5 mesh, where the Fermi level is at 5.5599 eV. Its core levels, by atom, are:

```
       N       E                     dE             d eps       ncg     rms          rms(c)
DAV:   9     0.292486083657E+03   -0.90389E-07   -0.54745E-06  6604   0.174E-02
   1 F= 0.29248608E+03 E0= 0.29248660E+03  d E =-.103487E-02

the core state eigenenergies are
   1-  1s -12581.3666  2s  -1628.3571  2p  -1437.0772  3s   -216.5600  3p   -154.9490
       3d    -52.4377
   2-  1s -12581.3666  2s  -1628.3571  2p  -1437.0772  3s   -216.5600  3p   -154.9490
       3d    -52.4377
   3-  1s -12581.3666  2s  -1628.3571  2p  -1437.0772  3s   -216.5600  3p   -154.9490
       3d    -52.4377
   4-  1s -12581.3666  2s  -1628.3571  2p  -1437.0772  3s   -216.5600  3p   -154.9490
       3d    -52.4377
   5-  1s -25447.5037  2s  -3771.3259  2p  -3390.0496  3s   -697.0625  3p   -570.2444
       3d   -370.4381
   6-  1s -25447.4868  2s  -3771.3137  2p  -3390.0371  3s   -697.0526  3p   -570.2345
       3d   -370.4282
   7-  1s -25447.5037  2s  -3771.3259  2p  -3390.0496  3s   -697.0625  3p   -570.2444
       3d   -370.4381
   8-  1s -25447.4868  2s  -3771.3137  2p  -3390.0371  3s   -697.0526  3p   -570.2345
       3d   -370.4282
   9-  1s -25447.4868  2s  -3771.3137  2p  -3390.0371  3s   -697.0526  3p   -570.2345
       3d   -370.4282
  10-  1s -25447.5037  2s  -3771.3259  2p  -3390.0496  3s   -697.0625  3p   -570.2444
       3d   -370.4381
  11-  1s -25447.4868  2s  -3771.3137  2p  -3390.0371  3s   -697.0526  3p   -570.2345
       3d   -370.4282
  12-  1s -25447.5037  2s  -3771.3259  2p  -3390.0496  3s   -697.0625  3p   -570.2444
       3d   -370.4381
```

A level's depth is the Fermi level less its own energy:

| Site | Shell | Depth in r²SCAN (eV) | Depth in LAK (eV) |
| --- | --- | --- | --- |
| Se1 | 3d | 55.680 | 57.998 |
| Ag1 | 3d | 371.048 | 375.998 |
| Ag2 | 3d | 371.062 | 375.988 |

Its holes are made in a supercell of 48 atoms, in which a hole's images lie at least 10.3 Å away. It has no gap, so the electron stays in the cell, at the Fermi level.

A hole in Se1's 3d shell, on a 4×4×4 mesh. The settings with the hole are below, and then the last cycles without it and with it.

```
ENCUT = 450
LREAL = Auto
NBANDS = 246
ISMEAR = 0
SIGMA = 0.1
METAGGA = R2SCAN
ICORELEVEL = 2
CLNT = 1
CLN = 3
CLL = 2
CLZ = 1
NELECT = 449.0

       N       E                     dE             d eps       ncg     rms          rms(c)
DAV:   6    -0.918525752610E+03    0.36648E-03   -0.44325E-03 18786   0.895E-02    0.407E-02
DAV:   7    -0.918525778779E+03   -0.26169E-04   -0.10206E-04 11536   0.241E-02
   1 F= -.91852578E+03 E0= -.91852395E+03  d E =-.366027E-02
the core state eigenenergies are
   1-  1s -12566.8083  2s  -1620.8012  2p  -1428.7035  3s   -212.7691  3p   -151.4564
       3d    -49.7039

       N       E                     dE             d eps       ncg     rms          rms(c)
DAV:  10    -0.963783284605E+03    0.71197E-04   -0.18018E-03 20714   0.985E-02    0.581E-02
DAV:  11    -0.963783289064E+03   -0.44586E-05   -0.37029E-04 15888   0.640E-02
   1 F= -.96378329E+03 E0= -.96377943E+03  d E =-.770970E-02
```

VASP's list of core levels for the supercell without the hole has it at -49.7039 eV, and that run has its Fermi level at 6.0005 eV. So the hole adds (-963.779) − (-918.524) + (-49.704) − (6.000) = -100.960 eV to the level's depth.

A hole in Ag1's 3d shell, on a 4×4×4 mesh. The settings with the hole are below, and then the last cycles without it and with it.

```
ENCUT = 450
LREAL = Auto
NBANDS = 250
ISMEAR = 0
SIGMA = 0.1
NELECT = 457.0
METAGGA = R2SCAN
ICORELEVEL = 2
CLNT = 2
CLN = 3
CLL = 2
CLZ = 1

       N       E                     dE             d eps       ncg     rms          rms(c)
DAV:   7    -0.916394364127E+03   -0.27275E-03   -0.46205E-03 33324   0.344E-01    0.566E-02
DAV:   8    -0.916394318591E+03    0.45536E-04   -0.22905E-04 18862   0.216E-01
   1 F= -.91639432E+03 E0= -.91639249E+03  d E =-.365978E-02
the core state eigenenergies are
  17-  1s -25425.6295  2s  -3759.1116  2p  -3376.7758  3s   -691.8947  3p   -565.0629
       3d   -364.9992

       N       E                     dE             d eps       ncg     rms          rms(c)
DAV:  10    -0.133921777958E+04    0.18286E-03   -0.13554E-03 24296   0.143E-01    0.126E-01
DAV:  11    -0.133921779552E+04   -0.15937E-04   -0.13898E-04 13430   0.356E-02
   1 F= -.13392178E+04 E0= -.13392133E+04  d E =-.892387E-02
```

VASP's list of core levels for the supercell without the hole has it at -364.9992 eV, and that run has its Fermi level at 5.9785 eV. So the hole adds (-1339.213) − (-916.392) + (-364.999) − (5.979) = -793.799 eV to the level's depth.

A hole in Ag2's 3d shell, on a 4×4×4 mesh. The settings with the hole are below, and then the last cycles without it and with it.

```
ENCUT = 450
LREAL = Auto
NBANDS = 250
ISMEAR = 0
SIGMA = 0.1
NELECT = 457.0
METAGGA = R2SCAN
ICORELEVEL = 2
CLNT = 2
CLN = 3
CLL = 2
CLZ = 1

       N       E                     dE             d eps       ncg     rms          rms(c)
DAV:   8    -0.916394424885E+03    0.64386E-04   -0.29206E-04 21464   0.230E-01    0.398E-02
DAV:   9    -0.916394406834E+03    0.18051E-04   -0.10425E-04 12240   0.124E-01
   1 F= -.91639441E+03 E0= -.91639258E+03  d E =-.365870E-02
the core state eigenenergies are
  17-  1s -25425.6501  2s  -3759.1383  2p  -3376.8020  3s   -691.9225  3p   -565.0906
       3d   -365.0272

       N       E                     dE             d eps       ncg     rms          rms(c)
DAV:  10    -0.133922581393E+04    0.11812E-03   -0.12273E-03 24672   0.979E-02    0.104E-01
DAV:  11    -0.133922581669E+04   -0.27583E-05   -0.13672E-04 13216   0.475E-02
   1 F= -.13392258E+04 E0= -.13392216E+04  d E =-.847450E-02
```

VASP's list of core levels for the supercell without the hole has it at -365.0272 eV, and that run has its Fermi level at 5.9783 eV. So the hole adds (-1339.222) − (-916.393) + (-365.027) − (5.978) = -793.835 eV to the level's depth.

| Site | Depth (eV) | Hole taken from | What it adds (eV) | Sum (eV) |
| --- | --- | --- | --- | --- |
| Se1 | 55.680 | Se1 | -100.960 | -45.280 |
| Ag1 | 371.048 | Ag1 | -793.799 | -422.751 |
| Ag2 | 371.062 | Ag2 | -793.835 | -422.773 |

### Shifts

The mean of O's sums in K2SeO4, weighted by atoms, is -127.391 eV. So O1's line lies at -126.879 − (-127.391) = +0.51 eV from it. The column without the hole is the same difference of the depths alone, and the error bar is how much that changes in LAK.

| Element | Reference | Mean of its sums (eV) |
| --- | --- | --- |
| O | K2SeO4 | -127.391 |
| K | K2SeO4 | -138.770 |
| Se | K2SeO4 | -42.261 |
| Ag | Ag2Se | -422.762 |

| Line | Phase | Site | Atoms | Reference | Shift (eV) | That shell's level, without the hole (eV) | Own hole |
| --- | --- | --- | --- | --- | --- | --- | --- |
| O 1s | F2-1 | O1 | 1 | K2SeO4 | +0.51 ± 0.09 | +1.47 | yes |
| O 1s | F2-1 | O2 | 1 | K2SeO4 | +0.70 ± 0.07 | +1.52 | no |
| O 1s | F2-1 | O3 | 1 | K2SeO4 | +0.41 ± 0.02 | +1.04 | no |
| O 1s | F2-1 | O4 | 1 | K2SeO4 | +0.34 ± 0.03 | +1.01 | no |
| O 1s | F2-1 | O5 | 1 | K2SeO4 | +0.46 ± 0.06 | +1.24 | yes |
| O 1s | F2-1 | O6 | 1 | K2SeO4 | +0.23 ± 0.01 | +0.88 | no |
| O 1s | F2-1 | O7 | 1 | K2SeO4 | +0.23 ± 0.01 | +0.88 | yes |
| O 1s | F2-1 | O8 | 1 | K2SeO4 | +0.34 ± 0.03 | +1.01 | yes |
| O 1s | F2-1 | O9 | 1 | K2SeO4 | +0.46 ± 0.06 | +1.24 | no |
| O 1s | F2-1 | O10 | 1 | K2SeO4 | +0.42 ± 0.01 | +1.04 | yes |
| O 1s | F2-1 | O11 | 1 | K2SeO4 | +0.52 ± 0.09 | +1.47 | no |
| O 1s | F2-1 | O12 | 1 | K2SeO4 | +0.70 ± 0.07 | +1.52 | yes |
| O 1s | F2-1 | O13 | 1 | K2SeO4 | +0.20 ± <0.01 | +0.63 | no |
| O 1s | F2-1 | O14 | 1 | K2SeO4 | +0.14 ± 0.01 | +0.57 | no |
| O 1s | F2-1 | O15 | 1 | K2SeO4 | +0.18 ± 0.01 | +0.60 | no |
| O 1s | F2-1 | O16 | 1 | K2SeO4 | +0.17 ± 0.01 | +0.60 | no |
| O 1s | F2-1 | O17 | 1 | K2SeO4 | +0.20 ± <0.01 | +0.63 | no |
| O 1s | F2-1 | O18 | 1 | K2SeO4 | +0.14 ± <0.01 | +0.57 | yes |
| O 1s | K2SeO4 | O1 | 4 | K2SeO4 | -0.03 ± <0.01 | -0.03 | no |
| O 1s | K2SeO4 | O2 | 4 | K2SeO4 | +0.01 ± <0.01 | +0.01 | yes |
| O 1s | K2SeO4 | O3 | 4 | K2SeO4 | +0.04 ± <0.01 | +0.04 | no |
| O 1s | K2SeO4 | O4 | 4 | K2SeO4 | +0.01 ± <0.01 | +0.01 | no |
| O 1s | K2SeO4 | O5 | 4 | K2SeO4 | -0.04 ± 0.01 | -0.04 | no |
| O 1s | K2SeO4 | O6 | 4 | K2SeO4 | -0.03 ± <0.01 | -0.03 | no |
| O 1s | K2SeO4 | O7 | 4 | K2SeO4 | -0.03 ± <0.01 | -0.03 | no |
| O 1s | K2SeO4 | O8 | 4 | K2SeO4 | +0.02 ± <0.01 | +0.02 | no |
| O 1s | K2SeO4 | O9 | 4 | K2SeO4 | +0.01 ± 0.01 | +0.01 | no |
| O 1s | K2SeO4 | O10 | 4 | K2SeO4 | -0.05 ± <0.01 | -0.05 | no |
| O 1s | K2SeO4 | O11 | 4 | K2SeO4 | +0.05 ± <0.01 | +0.06 | yes |
| O 1s | K2SeO4 | O12 | 4 | K2SeO4 | +0.03 ± <0.01 | +0.03 | no |
| K 2p | F2-1 | K1 | 1 | K2SeO4 | +0.72 ± <0.01 | +1.02 | no |
| K 2p | F2-1 | K2 | 1 | K2SeO4 | +1.28 ± 0.02 | +1.53 | no |
| K 2p | F2-1 | K3 | 1 | K2SeO4 | +0.72 ± <0.01 | +1.09 | yes |
| K 2p | F2-1 | K4 | 1 | K2SeO4 | +0.85 ± 0.08 | +1.23 | yes |
| K 2p | F2-1 | K5 | 1 | K2SeO4 | +1.29 ± 0.02 | +1.53 | yes |
| K 2p | F2-1 | K6 | 1 | K2SeO4 | +0.72 ± <0.01 | +1.02 | yes |
| K 2p | F2-1 | K7 | 1 | K2SeO4 | +1.24 ± <0.01 | +1.44 | yes |
| K 2p | F2-1 | K8 | 1 | K2SeO4 | +0.72 ± <0.01 | +1.09 | yes |
| K 2p | F2-1 | K9 | 1 | K2SeO4 | +1.24 ± <0.01 | +1.45 | no |
| K 2p | K2SeO4 | K1 | 4 | K2SeO4 | +0.39 ± 0.01 | +0.37 | no |
| K 2p | K2SeO4 | K2 | 4 | K2SeO4 | +0.38 ± 0.01 | +0.36 | no |
| K 2p | K2SeO4 | K3 | 4 | K2SeO4 | +0.30 ± 0.01 | +0.28 | yes |
| K 2p | K2SeO4 | K4 | 4 | K2SeO4 | -0.32 ± 0.01 | -0.30 | no |
| K 2p | K2SeO4 | K5 | 4 | K2SeO4 | -0.36 ± 0.01 | -0.34 | no |
| K 2p | K2SeO4 | K6 | 4 | K2SeO4 | -0.39 ± 0.01 | -0.37 | yes |
| Se 3d | F2-1 | Se1 | 1 | K2SeO4 | +0.04 ± 0.02 | +0.40 | no |
| Se 3d | F2-1 | Se2 | 1 | K2SeO4 | -0.11 ± 0.03 | +0.15 | no |
| Se 3d | F2-1 | Se3 | 1 | K2SeO4 | -0.11 ± 0.03 | +0.15 | yes |
| Se 3d | F2-1 | Se4 | 1 | K2SeO4 | +0.04 ± 0.02 | +0.40 | yes |
| Se 3d | F2-1 | Se5 | 1 | K2SeO4 | -0.18 ± 0.02 | -0.13 | no |
| Se 3d | F2-1 | Se6 | 1 | K2SeO4 | -0.18 ± 0.02 | -0.13 | yes |
| Se 3d | K2SeO4 | Se1 | 4 | K2SeO4 | +0.01 ± <0.01 | +0.01 | yes |
| Se 3d | K2SeO4 | Se2 | 4 | K2SeO4 | +0.00 ± <0.01 | +0.00 | yes |
| Se 3d | K2SeO4 | Se3 | 4 | K2SeO4 | -0.01 ± <0.01 | -0.01 | no |
| Se 3d | Ag2Se | Se1 | 4 | K2SeO4 | -3.02 ± 0.10 | -1.49 | yes |
| Ag 3d | F2-1 | Ag1 | 1 | Ag2Se | -1.50 ± 0.03 | -2.21 | yes |
| Ag 3d | F2-1 | Ag2 | 1 | Ag2Se | -0.82 ± 0.03 | -1.41 | yes |
| Ag 3d | F2-1 | Ag3 | 1 | Ag2Se | -1.50 ± 0.03 | -2.21 | yes |
| Ag 3d | Ag2Se | Ag1 | 4 | Ag2Se | +0.01 ± 0.01 | -0.01 | yes |
| Ag 3d | Ag2Se | Ag2 | 4 | Ag2Se | -0.01 ± 0.01 | +0.01 | yes |

The spacing of two elements' lines needs no valence top, and no correction for images while both holes stay compact, so its change from a competing phase is the surer mark. Its error bar is how much the same change, taken from the depths alone, differs in LAK.

| Lines | Phase | Competing phase | Difference of the mean sums (eV) | The same in the competing phase (eV) | Change (eV) |
| --- | --- | --- | --- | --- | --- |
| K 2p − O 1s | F2-1 | K2SeO4 | -10.758 | -11.378 | +0.62 ± 0.04 |
| Se 3d − O 1s | F2-1 | K2SeO4 | 84.694 | 85.130 | -0.44 ± 0.05 |
| Se 3d − K 2p | F2-1 | K2SeO4 | 95.452 | 96.508 | -1.06 ± 0.01 |
| Ag 3d − Se 3d | F2-1 | Ag2Se | -381.694 | -377.481 | -4.21 ± 0.09 |

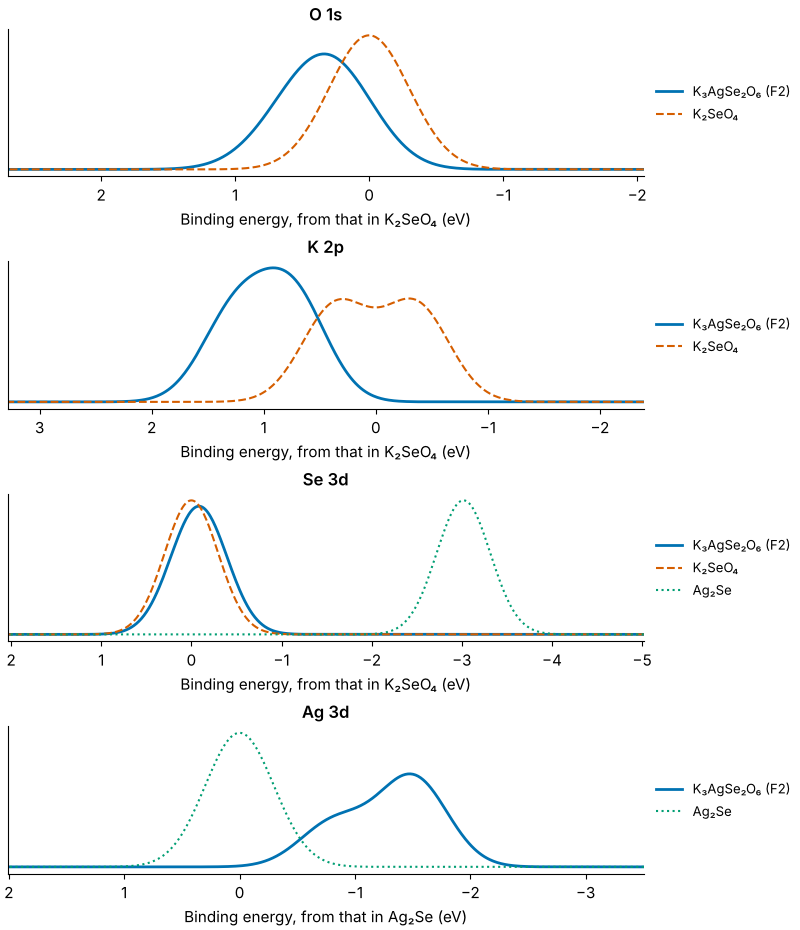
The core-level photoemission lines of K3AgSe2O6 (F2) and of its competing phases, with a core hole, in r²SCAN. Each crystal's energies are counted from its own valence top, or Fermi level if it has no gap, so unless both are metals, an offset between two crystals' lines includes the difference between those zeros. Each panel's zero is the mean line of the phase that its axis names. Lines are drawn 0.7 eV wide, without spin–orbit partners or satellites.

### Wall times

Each is the whole time from the start to the converged result. Like runs can differ several times over from one machine to another.

```
VASP, r²SCAN, core levels, K3AgSe2O6 (F2-1), 36 atoms, 500 eV, 4×4×2 k-points: 7.2 min on 16 virtual CPU cores (AMD EPYC)
VASP, LAK, core levels, K3AgSe2O6 (F2-1), 36 atoms, 500 eV, 4×4×2 k-points: 8.6 min on 16 virtual CPU cores (Intel(R) Xeon(R) Processor)
VASP, r²SCAN, permittivity, K3AgSe2O6 (F2-1), 36 atoms, 450 eV, 4×3×2 k-points: 10.8 min on 16 virtual CPU cores (Intel(R) Xeon(R) Processor)
VASP, r²SCAN, ground state, a hole in O1's 1s and its K edge, K3AgSe2O6 (F2-1), 72 atoms, 450 eV, 2×2×1 k-points, then 960 bands on 3×3×2: 12.2 min on 60 virtual CPU cores (Intel(R) Xeon(R) Processor)
VASP, r²SCAN, ground state, a hole in O5's 1s and its K edge, K3AgSe2O6 (F2-1), 72 atoms, 450 eV, 2×2×1 k-points, then 960 bands on 3×3×2: 7.8 min on 60 virtual CPU cores (Intel(R) Xeon(R) Processor)
VASP, r²SCAN, ground state, a hole in O7's 1s and its K edge, K3AgSe2O6 (F2-1), 72 atoms, 450 eV, 2×2×1 k-points, then 960 bands on 3×3×2: 8.3 min on 60 virtual CPU cores (Intel(R) Xeon(R) Processor)
VASP, r²SCAN, ground state, a hole in O8's 1s and its K edge, K3AgSe2O6 (F2-1), 72 atoms, 450 eV, 2×2×1 k-points, then 960 bands on 3×3×2: 13.9 min on 60 virtual CPU cores (Intel(R) Xeon(R) Processor)
VASP, r²SCAN, ground state, a hole in O10's 1s and its K edge, K3AgSe2O6 (F2-1), 72 atoms, 450 eV, 2×2×1 k-points, then 960 bands on 3×3×2: 8.7 min on 60 virtual CPU cores (Intel(R) Xeon(R) Processor)
VASP, r²SCAN, ground state, a hole in O12's 1s and its K edge, K3AgSe2O6 (F2-1), 72 atoms, 450 eV, 2×2×1 k-points, then 960 bands on 3×3×2: 14.7 min on 60 virtual CPU cores (Intel(R) Xeon(R) Processor)
VASP, r²SCAN, ground state, a hole in O18's 1s and its K edge, K3AgSe2O6 (F2-1), 72 atoms, 450 eV, 2×2×1 k-points, then 960 bands on 3×3×2: 20.0 min on 60 virtual CPU cores (Intel(R) Xeon(R) Processor)
VASP, r²SCAN, ground state and a hole in K3's 2p, K3AgSe2O6 (F2-1), 72 atoms, 450 eV, 2×2×1 k-points: 4.5 min on 60 virtual CPU cores (Intel(R) Xeon(R) Processor)
VASP, r²SCAN, ground state and a hole in K4's 2p, K3AgSe2O6 (F2-1), 72 atoms, 450 eV, 2×2×1 k-points: 2.6 min on 60 virtual CPU cores (Intel(R) Xeon(R) Processor)
VASP, r²SCAN, ground state and a hole in K5's 2p, K3AgSe2O6 (F2-1), 72 atoms, 450 eV, 2×2×1 k-points: 6.7 min on 60 virtual CPU cores (AMD EPYC)
VASP, r²SCAN, ground state and a hole in K6's 2p, K3AgSe2O6 (F2-1), 72 atoms, 450 eV, 2×2×1 k-points: 3.6 min on 60 virtual CPU cores (Intel(R) Xeon(R) Processor)
VASP, r²SCAN, ground state and a hole in K7's 2p, K3AgSe2O6 (F2-1), 72 atoms, 450 eV, 2×2×1 k-points: 55.2 min on 60 virtual CPU cores (AMD EPYC)
VASP, r²SCAN, ground state and a hole in K8's 2p, K3AgSe2O6 (F2-1), 72 atoms, 450 eV, 2×2×1 k-points: 5.2 min on 60 virtual CPU cores (AMD EPYC)
VASP, r²SCAN, ground state and a hole in Se3's 3d, K3AgSe2O6 (F2-1), 72 atoms, 450 eV, 2×2×1 k-points: 5.0 min on 60 virtual CPU cores (AMD EPYC)
VASP, r²SCAN, ground state and a hole in Se4's 3d, K3AgSe2O6 (F2-1), 72 atoms, 450 eV, 2×2×1 k-points: 18.9 min on 60 virtual CPU cores (AMD EPYC)
VASP, r²SCAN, ground state and a hole in Se6's 3d, K3AgSe2O6 (F2-1), 72 atoms, 450 eV, 2×2×1 k-points: 6.3 min on 60 virtual CPU cores (AMD EPYC)
VASP, r²SCAN, ground state and a hole in Ag1's 3d, K3AgSe2O6 (F2-1), 72 atoms, 450 eV, 2×2×1 k-points: 2.5 min on 60 virtual CPU cores (Intel(R) Xeon(R) Processor)
VASP, r²SCAN, ground state and a hole in Ag2's 3d, K3AgSe2O6 (F2-1), 72 atoms, 450 eV, 2×2×1 k-points: 7.2 min on 60 virtual CPU cores (Intel(R) Xeon(R) Processor)
VASP, r²SCAN, ground state and a hole in Ag3's 3d, K3AgSe2O6 (F2-1), 72 atoms, 450 eV, 2×2×1 k-points: 5.8 min on 60 virtual CPU cores (AMD EPYC)
VASP, r²SCAN, core levels, K2SeO4, 84 atoms, 500 eV, 4×3×1 k-points: 13.8 min on 60 virtual CPU cores (Intel(R) Xeon(R) Processor)
VASP, LAK, core levels, K2SeO4, 84 atoms, 500 eV, 4×3×1 k-points: 10.8 min on 60 virtual CPU cores (Intel(R) Xeon(R) Processor)
VASP, r²SCAN, permittivity, K2SeO4, 84 atoms, 450 eV, 4×2×1 k-points: 16.7 min on 60 virtual CPU cores (Intel(R) Xeon(R) Processor)
VASP, r²SCAN, ground state, a hole in O2's 1s and its K edge, K2SeO4, 168 atoms, 450 eV, 2×2×1 k-points, then 2100 bands on 3×3×1: 46.5 min on 60 virtual CPU cores (AMD EPYC)
VASP, r²SCAN, ground state, a hole in O11's 1s and its K edge, K2SeO4, 168 atoms, 450 eV, 2×2×1 k-points, then 2100 bands on 3×3×1: 42.4 min on 60 virtual CPU cores (Intel(R) Xeon(R) Processor)
VASP, r²SCAN, ground state and a hole in K3's 2p, K2SeO4, 168 atoms, 450 eV, 2×2×1 k-points: 19.1 min on 60 virtual CPU cores (Intel(R) Xeon(R) Processor)
VASP, r²SCAN, ground state and a hole in K6's 2p, K2SeO4, 168 atoms, 450 eV, 2×2×1 k-points: 17.9 min on 60 virtual CPU cores (Intel(R) Xeon(R) Processor)
VASP, r²SCAN, ground state and a hole in Se1's 3d, K2SeO4, 168 atoms, 450 eV, 2×2×1 k-points: 13.1 min on 60 virtual CPU cores (AMD EPYC)
VASP, r²SCAN, ground state and a hole in Se2's 3d, K2SeO4, 168 atoms, 450 eV, 2×2×1 k-points: 21.5 min on 60 virtual CPU cores (AMD EPYC)
VASP, r²SCAN, core levels, Ag2Se, 12 atoms, 500 eV, 8×5×5 k-points: 4.0 min on 16 virtual CPU cores (Intel(R) Xeon(R) Processor)
VASP, LAK, core levels, Ag2Se, 12 atoms, 500 eV, 8×5×5 k-points: 3.2 min on 16 virtual CPU cores (AMD EPYC)
VASP, r²SCAN, ground state and a hole in Se1's 3d, Ag2Se, 48 atoms, 450 eV, 4×4×4 k-points: 34.0 min on 16 virtual CPU cores (AMD EPYC)
VASP, r²SCAN, ground state and a hole in Ag1's 3d, Ag2Se, 48 atoms, 450 eV, 4×4×4 k-points: 35.8 min on 16 virtual CPU cores (Intel(R) Xeon(R) Processor)
VASP, r²SCAN, ground state and a hole in Ag2's 3d, Ag2Se, 48 atoms, 450 eV, 4×4×4 k-points: 33.1 min on 16 virtual CPU cores (AMD EPYC)
```

## Valence photoemission of K3AgSe2O6, polymorph F2

An X-ray ejects a valence electron from close to a nucleus, where its orbital is much as in the free atom. So the spectrum is the density of filled states, with each element's s, p, d and f parts weighted by that atomic shell's cross-section: I(E) = Σ (σ/s) × D(E), with s the share that is explained below. The weights fall at different rates as the photons harden, so two photon energies tell the orbitals apart.

The states are from r²SCAN, at a cutoff of 500 eV, on the structure that r²SCAN+rVV10 relaxed, and are repeated in LAK, a meta-GGA of another design, for an error bar. Their energies are Kohn–Sham levels, which put localised bands at too small a binding energy. Spin–orbit splitting, satellites, lifetimes and the angle of emission are left out. Spectra are broadened to 0.6 eV at half height.

A cross-section is for a whole electron, while D(E) counts only the part of each state that lies inside the atoms' spheres. So each cross-section is divided by the share of the free atom's orbital that lies inside the same sphere. That is rough where the share is small, as for a cation's empty outer shells.

Nothing bound by more than 34 eV is shown.

Ordering of polymorph F2: F2-1, P1, 36 atoms, standing for orderings with 100% of the polymorph's weight at 300 K. Taken as metals: Ag2Se. Within 0.1 Å F2-1 has the symmetry P-1, so small splittings between sites which that makes alike may be left over from the relaxation.

For reference, K2SeO4 and Ag2Se are relaxed in the same way and put through the same calculation. They made up the lowest mixture of competing phases at 0 K in the learned potential of the structure search. DFT may favour another mixture, so a sample that split could hold other phases, with other spectra.

The cross-sections are calculated for free atoms in their ground configurations, in the Hartree–Fock–Slater model, without relativity. For each electron of a shell l they are σ = (4π²αω/3)[l R(l − 1)² + (l + 1) R(l + 1)²]/(2l + 1), with R the radial dipole integral to the continuum. Each orbital is given the cross-section of the element's outermost shell of that kind. Where the filled s or p shell beneath is in the valence too, states within 6 eV of that deep band's peak are given the deep shell's cross-section instead. A d or f part with no such shell in the valence is mostly the neighbours' tails, and gets no weight.

| Shell | Level in the free atom (eV) | Barns per electron at 1.5 keV | Barns per electron at 6 keV | Radius set for the sphere (Å) | Share inside it |
| --- | --- | --- | --- | --- | --- |
| O 2s | -29.2 | 934 | 18.3 | 0.85 | 0.85 |
| O 2p | -14.2 | 63.5 | 0.31 | 0.85 | 0.778 |
| K 4s | -4.2 | 92.7 | 3.65 | 1.45 | 0.0918 |
| K 3s | -40.2 | 1890 | 75.2 | 1.45 | 0.992 |
| K 4p | -2.7 | 19.1 | 0.226 | 1.45 | 0.0236 |
| K 3p | -23.6 | 799 | 9.34 | 1.45 | 0.975 |
| K 3d | -1.8 | 2.96 | 0.00784 | 1.45 | 0.185 |
| Se 4s | -20.4 | 1070 | 63.6 | 1.2 | 0.805 |
| Se 4p | -9.6 | 695 | 18 | 1.2 | 0.602 |
| Ag 5s | -6.4 | 271 | 18.3 | 1.45 | 0.375 |
| Ag 5p | -3.3 | 85 | 3.48 | 1.45 | 0.101 |
| Ag 4d | -12.7 | 2100 | 24.3 | 1.45 | 0.969 |

### K3AgSe2O6, polymorph F2, ordering F2-1

In r²SCAN, on a 5×4×2 mesh, the highest filled level is at 2.3452 eV. The settings and the last cycles are below, and then, as a sample of VASP's projections, those of the highest filled band at the first k-point. The atoms are 18 O, 9 K, 6 Se, 3 Ag, in that order.

```
ENCUT = 500
ISMEAR = 0
SIGMA = 0.03
METAGGA = R2SCAN
LORBIT = 1
RWIGS = 0.85 1.45 1.2 1.45

       N       E                     dE             d eps       ncg     rms          rms(c)
DAV:   9    -0.376505281712E+03    0.68382E-04   -0.15322E-03 12032   0.212E-01    0.486E-02
DAV:  10    -0.376505309046E+03   -0.27335E-04   -0.23365E-04  9720   0.699E-02
   1 F= -.37650531E+03 E0= -.37650531E+03  d E =-.231067E-21

band   141 # energy    2.34306695 # occ.  2.00000000
ion      s     py     pz     px    dxy    dyz    dz2    dxz  x2-y2  fy3x2   fxyz   fyz2    fz3   fxz2   fzx2    fx3    tot
    1  0.000  0.042  0.056  0.001  0.000  0.000  0.000  0.000  0.000  0.000  0.000  0.000  0.000  0.000  0.000  0.000  0.099
    2  0.000  0.000  0.005  0.004  0.000  0.000  0.000  0.000  0.000  0.000  0.000  0.000  0.000  0.000  0.000  0.000  0.009
    3  0.000  0.000  0.010  0.009  0.000  0.000  0.000  0.000  0.000  0.000  0.000  0.000  0.000  0.000  0.000  0.000  0.020
    4  0.000  0.006  0.006  0.002  0.000  0.000  0.000  0.000  0.000  0.000  0.000  0.000  0.000  0.000  0.000  0.000  0.014
    5  0.000  0.007  0.007  0.009  0.000  0.000  0.000  0.000  0.000  0.000  0.000  0.000  0.000  0.000  0.000  0.000  0.024
    6  0.000  0.002  0.001  0.006  0.000  0.000  0.000  0.000  0.000  0.000  0.000  0.000  0.000  0.000  0.000  0.000  0.008
    7  0.000  0.002  0.001  0.005  0.000  0.000  0.000  0.000  0.000  0.000  0.000  0.000  0.000  0.000  0.000  0.000  0.008
    8  0.000  0.006  0.005  0.002  0.000  0.000  0.000  0.000  0.000  0.000  0.000  0.000  0.000  0.000  0.000  0.000  0.014
    9  0.000  0.007  0.007  0.009  0.000  0.000  0.000  0.000  0.000  0.000  0.000  0.000  0.000  0.000  0.000  0.000  0.023
   10  0.000  0.000  0.010  0.009  0.000  0.000  0.000  0.000  0.000  0.000  0.000  0.000  0.000  0.000  0.000  0.000  0.020
   11  0.000  0.040  0.056  0.001  0.000  0.000  0.000  0.000  0.000  0.000  0.000  0.000  0.000  0.000  0.000  0.000  0.098
   12  0.000  0.000  0.005  0.004  0.000  0.000  0.000  0.000  0.000  0.000  0.000  0.000  0.000  0.000  0.000  0.000  0.009
   13  0.000  0.000  0.000  0.000  0.000  0.000  0.000  0.000  0.000  0.000  0.000  0.000  0.000  0.000  0.000  0.000  0.000
   14  0.000  0.000  0.000  0.000  0.000  0.000  0.000  0.000  0.000  0.000  0.000  0.000  0.000  0.000  0.000  0.000  0.000
   15  0.000  0.000  0.000  0.000  0.000  0.000  0.000  0.000  0.000  0.000  0.000  0.000  0.000  0.000  0.000  0.000  0.000
   16  0.000  0.000  0.000  0.000  0.000  0.000  0.000  0.000  0.000  0.000  0.000  0.000  0.000  0.000  0.000  0.000  0.000
   17  0.000  0.000  0.000  0.000  0.000  0.000  0.000  0.000  0.000  0.000  0.000  0.000  0.000  0.000  0.000  0.000  0.000
   18  0.000  0.000  0.000  0.000  0.000  0.000  0.000  0.000  0.000  0.000  0.000  0.000  0.000  0.000  0.000  0.000  0.000
   19  0.000  0.000  0.000  0.000  0.000  0.000  0.000  0.000  0.000  0.000  0.000  0.000  0.000  0.000  0.000  0.000  0.000
   20  0.000  0.000  0.000  0.000  0.000  0.000  0.000  0.000  0.000  0.000  0.000  0.000  0.000  0.000  0.000  0.000  0.000
   21  0.000  0.000  0.000  0.000  0.000  0.000  0.000  0.000  0.000  0.000  0.000  0.000  0.000  0.000  0.000  0.000  0.000
   22  0.000  0.000  0.000  0.000  0.000  0.000  0.000  0.000  0.000  0.000  0.000  0.000  0.000  0.000  0.000  0.000  0.000
   23  0.000  0.000  0.000  0.000  0.000  0.000  0.000  0.000  0.000  0.000  0.000  0.000  0.000  0.000  0.000  0.000  0.000
   24  0.000  0.000  0.000  0.000  0.000  0.000  0.000  0.000  0.000  0.000  0.000  0.000  0.000  0.000  0.000  0.000  0.000
   25  0.000  0.000  0.000  0.000  0.000  0.000  0.000  0.000  0.000  0.000  0.000  0.000  0.000  0.000  0.000  0.000  0.000
   26  0.000  0.000  0.000  0.000  0.000  0.000  0.000  0.000  0.000  0.000  0.000  0.000  0.000  0.000  0.000  0.000  0.000
   27  0.000  0.000  0.000  0.000  0.000  0.000  0.000  0.000  0.000  0.000  0.000  0.000  0.000  0.000  0.000  0.000  0.000
   28  0.004  0.004  0.000  0.001  0.000  0.000  0.002  0.000  0.001  0.000  0.000  0.001  0.000  0.001  0.000  0.000  0.014
   29  0.000  0.001  0.002  0.000  0.000  0.000  0.000  0.001  0.001  0.000  0.000  0.000  0.000  0.000  0.000  0.000  0.005
   30  0.000  0.001  0.002  0.000  0.000  0.000  0.000  0.001  0.001  0.000  0.000  0.000  0.000  0.000  0.000  0.000  0.005
   31  0.003  0.003  0.000  0.001  0.000  0.000  0.002  0.000  0.001  0.000  0.000  0.001  0.000  0.001  0.000  0.000  0.013
   32  0.000  0.000  0.000  0.000  0.000  0.000  0.000  0.000  0.000  0.000  0.000  0.000  0.000  0.000  0.000  0.000  0.000
   33  0.000  0.000  0.000  0.000  0.000  0.000  0.000  0.000  0.000  0.000  0.000  0.000  0.000  0.000  0.000  0.000  0.000
   34  0.005  0.004  0.000  0.000  0.001  0.025  0.106  0.063  0.016  0.000  0.000  0.000  0.000  0.000  0.000  0.000  0.220
   35  0.003  0.000  0.000  0.000  0.017  0.011  0.001  0.002  0.000  0.000  0.000  0.000  0.000  0.000  0.000  0.000  0.034
   36  0.005  0.003  0.000  0.000  0.001  0.024  0.104  0.062  0.015  0.000  0.000  0.000  0.000  0.000  0.000  0.000  0.215
tot    0.023  0.129  0.173  0.065  0.019  0.060  0.215  0.129  0.034  0.001  0.001  0.002  0.001  0.002  0.000  0.000  0.856
```

In LAK, on a 5×4×2 mesh, the highest filled level is at 2.3997 eV. The settings and the last cycles are below, and then, as a sample of VASP's projections, those of the highest filled band at the first k-point. The atoms are 18 O, 9 K, 6 Se, 3 Ag, in that order.

```
ENCUT = 500
ISMEAR = 0
SIGMA = 0.03
METAGGA = LAK
LORBIT = 1
RWIGS = 0.85 1.45 1.2 1.45

       N       E                     dE             d eps       ncg     rms          rms(c)
DAV:  10     0.393571265547E+02   -0.12226E-04   -0.49290E-04 11240   0.102E-01    0.135E-02
DAV:  11     0.393571304818E+02    0.39271E-05   -0.37501E-05  5840   0.415E-02
   1 F= 0.39357130E+02 E0= 0.39357130E+02  d E =-.146643E-12

band   141 # energy    2.39743114 # occ.  2.00000000
ion      s     py     pz     px    dxy    dyz    dz2    dxz  x2-y2  fy3x2   fxyz   fyz2    fz3   fxz2   fzx2    fx3    tot
    1  0.000  0.041  0.057  0.001  0.000  0.000  0.000  0.000  0.000  0.000  0.000  0.000  0.000  0.000  0.000  0.000  0.099
    2  0.000  0.000  0.005  0.004  0.000  0.000  0.000  0.000  0.000  0.000  0.000  0.000  0.000  0.000  0.000  0.000  0.009
    3  0.000  0.000  0.010  0.009  0.000  0.000  0.000  0.000  0.000  0.000  0.000  0.000  0.000  0.000  0.000  0.000  0.019
    4  0.000  0.006  0.006  0.002  0.000  0.000  0.000  0.000  0.000  0.000  0.000  0.000  0.000  0.000  0.000  0.000  0.014
    5  0.000  0.007  0.007  0.009  0.000  0.000  0.000  0.000  0.000  0.000  0.000  0.000  0.000  0.000  0.000  0.000  0.024
    6  0.000  0.002  0.001  0.006  0.000  0.000  0.000  0.000  0.000  0.000  0.000  0.000  0.000  0.000  0.000  0.000  0.008
    7  0.000  0.002  0.001  0.006  0.000  0.000  0.000  0.000  0.000  0.000  0.000  0.000  0.000  0.000  0.000  0.000  0.008
    8  0.000  0.006  0.006  0.002  0.000  0.000  0.000  0.000  0.000  0.000  0.000  0.000  0.000  0.000  0.000  0.000  0.014
    9  0.000  0.007  0.007  0.009  0.000  0.000  0.000  0.000  0.000  0.000  0.000  0.000  0.000  0.000  0.000  0.000  0.023
   10  0.000  0.000  0.010  0.009  0.000  0.000  0.000  0.000  0.000  0.000  0.000  0.000  0.000  0.000  0.000  0.000  0.019
   11  0.000  0.040  0.056  0.001  0.000  0.000  0.000  0.000  0.000  0.000  0.000  0.000  0.000  0.000  0.000  0.000  0.098
   12  0.000  0.000  0.005  0.004  0.000  0.000  0.000  0.000  0.000  0.000  0.000  0.000  0.000  0.000  0.000  0.000  0.009
   13  0.000  0.000  0.000  0.000  0.000  0.000  0.000  0.000  0.000  0.000  0.000  0.000  0.000  0.000  0.000  0.000  0.000
   14  0.000  0.000  0.000  0.000  0.000  0.000  0.000  0.000  0.000  0.000  0.000  0.000  0.000  0.000  0.000  0.000  0.000
   15  0.000  0.000  0.000  0.000  0.000  0.000  0.000  0.000  0.000  0.000  0.000  0.000  0.000  0.000  0.000  0.000  0.000
   16  0.000  0.000  0.000  0.000  0.000  0.000  0.000  0.000  0.000  0.000  0.000  0.000  0.000  0.000  0.000  0.000  0.000
   17  0.000  0.000  0.000  0.000  0.000  0.000  0.000  0.000  0.000  0.000  0.000  0.000  0.000  0.000  0.000  0.000  0.000
   18  0.000  0.000  0.000  0.000  0.000  0.000  0.000  0.000  0.000  0.000  0.000  0.000  0.000  0.000  0.000  0.000  0.000
   19  0.000  0.000  0.000  0.000  0.000  0.000  0.000  0.000  0.000  0.000  0.000  0.000  0.000  0.000  0.000  0.000  0.000
   20  0.000  0.000  0.000  0.000  0.000  0.000  0.000  0.000  0.000  0.000  0.000  0.000  0.000  0.000  0.000  0.000  0.000
   21  0.000  0.000  0.000  0.000  0.000  0.000  0.000  0.000  0.000  0.000  0.000  0.000  0.000  0.000  0.000  0.000  0.000
   22  0.000  0.000  0.000  0.000  0.000  0.000  0.000  0.000  0.000  0.000  0.000  0.000  0.000  0.000  0.000  0.000  0.000
   23  0.000  0.000  0.000  0.000  0.000  0.000  0.000  0.000  0.000  0.000  0.000  0.000  0.000  0.000  0.000  0.000  0.000
   24  0.000  0.000  0.000  0.000  0.000  0.000  0.000  0.000  0.000  0.000  0.000  0.000  0.000  0.000  0.000  0.000  0.000
   25  0.000  0.000  0.000  0.000  0.000  0.000  0.000  0.000  0.000  0.000  0.000  0.000  0.000  0.000  0.000  0.000  0.000
   26  0.000  0.000  0.000  0.000  0.000  0.000  0.000  0.000  0.000  0.000  0.000  0.000  0.000  0.000  0.000  0.000  0.000
   27  0.000  0.000  0.000  0.000  0.000  0.000  0.000  0.000  0.000  0.000  0.000  0.000  0.000  0.000  0.000  0.000  0.000
   28  0.004  0.004  0.000  0.001  0.000  0.000  0.002  0.000  0.001  0.000  0.000  0.001  0.000  0.001  0.000  0.000  0.014
   29  0.000  0.001  0.002  0.000  0.000  0.000  0.000  0.001  0.001  0.000  0.000  0.000  0.000  0.000  0.000  0.000  0.005
   30  0.000  0.001  0.002  0.000  0.000  0.000  0.000  0.001  0.001  0.000  0.000  0.000  0.000  0.000  0.000  0.000  0.005
   31  0.004  0.004  0.000  0.001  0.000  0.000  0.002  0.000  0.001  0.000  0.000  0.001  0.000  0.001  0.000  0.000  0.014
   32  0.000  0.000  0.000  0.000  0.000  0.000  0.000  0.000  0.000  0.000  0.000  0.000  0.000  0.000  0.000  0.000  0.000
   33  0.000  0.000  0.000  0.000  0.000  0.000  0.000  0.000  0.000  0.000  0.000  0.000  0.000  0.000  0.000  0.000  0.000
   34  0.005  0.003  0.000  0.000  0.001  0.023  0.106  0.063  0.015  0.000  0.000  0.000  0.000  0.000  0.000  0.000  0.218
   35  0.003  0.000  0.000  0.000  0.016  0.010  0.001  0.002  0.000  0.000  0.000  0.000  0.000  0.000  0.000  0.000  0.032
   36  0.005  0.003  0.000  0.000  0.001  0.023  0.106  0.063  0.015  0.000  0.000  0.000  0.000  0.000  0.000  0.000  0.217
tot    0.023  0.129  0.174  0.065  0.018  0.058  0.217  0.130  0.034  0.001  0.001  0.002  0.001  0.002  0.000  0.000  0.854
```

The filled states of r²SCAN, per eV and atom, summed from VASP's projections with a Gaussian of standard deviation 0.15 eV, and the two spectra in barns per eV and atom, are below. Rows with next to no filled states are left out.

| Binding energy (eV) | O s | O p | K s | K p | K d | Se s | Se p | Se d | Se f | Ag s | Ag p | Ag d | At 1.5 keV | At 6 keV |
| --- | --- | --- | --- | --- | --- | --- | --- | --- | --- | --- | --- | --- | --- | --- |
| -0.4 | 0.000 | 0.001 | 0.000 | 0.000 | 0.000 | 0.000 | 0.000 | 0.000 | 0.000 | 0.000 | 0.000 | 0.001 | 20.9 | 0.277 |
| -0.2 | 0.000 | 0.012 | 0.000 | 0.000 | 0.000 | 0.000 | 0.001 | 0.000 | 0.000 | 0.000 | 0.000 | 0.015 | 74.7 | 1 |
| 0.0 | 0.001 | 0.059 | 0.000 | 0.000 | 0.000 | 0.002 | 0.005 | 0.002 | 0.001 | 0.003 | 0.001 | 0.073 | 167 | 2.3 |
| 0.2 | 0.001 | 0.111 | 0.000 | 0.001 | 0.001 | 0.004 | 0.011 | 0.003 | 0.002 | 0.006 | 0.002 | 0.115 | 262 | 3.76 |
| 0.4 | 0.001 | 0.197 | 0.000 | 0.002 | 0.002 | 0.009 | 0.026 | 0.008 | 0.004 | 0.007 | 0.002 | 0.122 | 336 | 4.99 |
| 0.6 | 0.001 | 0.302 | 0.001 | 0.004 | 0.003 | 0.013 | 0.037 | 0.012 | 0.006 | 0.004 | 0.003 | 0.146 | 390 | 5.76 |
| 0.8 | 0.001 | 0.382 | 0.001 | 0.004 | 0.003 | 0.009 | 0.028 | 0.010 | 0.007 | 0.003 | 0.003 | 0.159 | 427 | 5.99 |
| 1.0 | 0.001 | 0.469 | 0.001 | 0.004 | 0.004 | 0.005 | 0.016 | 0.009 | 0.008 | 0.004 | 0.003 | 0.167 | 464 | 6.1 |
| 1.2 | 0.001 | 0.536 | 0.001 | 0.006 | 0.005 | 0.004 | 0.011 | 0.014 | 0.009 | 0.005 | 0.003 | 0.206 | 520 | 6.54 |
| 1.4 | 0.001 | 0.536 | 0.002 | 0.007 | 0.005 | 0.003 | 0.010 | 0.016 | 0.009 | 0.006 | 0.003 | 0.243 | 580 | 7.13 |
| 1.6 | 0.001 | 0.380 | 0.001 | 0.005 | 0.003 | 0.002 | 0.008 | 0.012 | 0.006 | 0.005 | 0.002 | 0.257 | 626 | 7.6 |
| 1.8 | 0.001 | 0.298 | 0.001 | 0.004 | 0.002 | 0.001 | 0.006 | 0.011 | 0.004 | 0.004 | 0.002 | 0.304 | 647 | 7.79 |
| 2.0 | 0.002 | 0.399 | 0.001 | 0.006 | 0.004 | 0.001 | 0.008 | 0.018 | 0.005 | 0.004 | 0.003 | 0.267 | 630 | 7.56 |
| 2.2 | 0.002 | 0.530 | 0.002 | 0.009 | 0.005 | 0.001 | 0.009 | 0.027 | 0.006 | 0.003 | 0.004 | 0.214 | 623 | 7.46 |
| 2.4 | 0.002 | 0.469 | 0.003 | 0.008 | 0.004 | 0.001 | 0.008 | 0.024 | 0.005 | 0.003 | 0.004 | 0.293 | 659 | 7.89 |
| 2.6 | 0.002 | 0.314 | 0.002 | 0.004 | 0.002 | 0.001 | 0.007 | 0.015 | 0.004 | 0.003 | 0.003 | 0.332 | 643 | 7.7 |
| 2.8 | 0.001 | 0.231 | 0.001 | 0.003 | 0.002 | 0.001 | 0.006 | 0.012 | 0.002 | 0.003 | 0.003 | 0.212 | 524 | 6.31 |
| 3.0 | 0.001 | 0.194 | 0.001 | 0.003 | 0.001 | 0.000 | 0.007 | 0.010 | 0.002 | 0.002 | 0.003 | 0.136 | 402 | 4.91 |
| 3.2 | 0.002 | 0.242 | 0.001 | 0.003 | 0.001 | 0.000 | 0.009 | 0.012 | 0.002 | 0.004 | 0.004 | 0.151 | 331 | 4.11 |
| 3.4 | 0.002 | 0.177 | 0.001 | 0.002 | 0.001 | 0.000 | 0.007 | 0.008 | 0.002 | 0.004 | 0.003 | 0.106 | 268 | 3.38 |
| 3.6 | 0.002 | 0.110 | 0.000 | 0.001 | 0.000 | 0.000 | 0.004 | 0.005 | 0.001 | 0.003 | 0.001 | 0.073 | 209 | 2.65 |
| 3.8 | 0.002 | 0.100 | 0.000 | 0.001 | 0.000 | 0.000 | 0.004 | 0.004 | 0.001 | 0.003 | 0.001 | 0.080 | 159 | 2.02 |
| 4.0 | 0.001 | 0.046 | 0.000 | 0.000 | 0.000 | 0.000 | 0.002 | 0.002 | 0.000 | 0.002 | 0.000 | 0.037 | 99.1 | 1.28 |
| 4.2 | 0.000 | 0.007 | 0.000 | 0.000 | 0.000 | 0.000 | 0.002 | 0.000 | 0.000 | 0.000 | 0.000 | 0.004 | 50.4 | 0.777 |
| 4.4 | 0.001 | 0.025 | 0.000 | 0.001 | 0.000 | 0.000 | 0.018 | 0.000 | 0.000 | 0.000 | 0.000 | 0.000 | 45.7 | 0.992 |
| 4.6 | 0.003 | 0.069 | 0.000 | 0.002 | 0.001 | 0.001 | 0.049 | 0.001 | 0.000 | 0.000 | 0.000 | 0.001 | 82.7 | 1.93 |
| 4.8 | 0.010 | 0.123 | 0.000 | 0.004 | 0.001 | 0.001 | 0.079 | 0.002 | 0.000 | 0.000 | 0.000 | 0.003 | 153 | 3.5 |
| 5.0 | 0.026 | 0.273 | 0.001 | 0.008 | 0.002 | 0.002 | 0.159 | 0.003 | 0.000 | 0.001 | 0.001 | 0.009 | 238 | 5.38 |
| 5.2 | 0.032 | 0.341 | 0.001 | 0.010 | 0.002 | 0.002 | 0.198 | 0.004 | 0.000 | 0.001 | 0.002 | 0.015 | 294 | 6.58 |
| 5.4 | 0.029 | 0.305 | 0.001 | 0.007 | 0.002 | 0.002 | 0.172 | 0.004 | 0.000 | 0.002 | 0.002 | 0.015 | 298 | 6.63 |
| 5.6 | 0.029 | 0.291 | 0.001 | 0.006 | 0.002 | 0.001 | 0.160 | 0.004 | 0.000 | 0.002 | 0.003 | 0.015 | 269 | 5.96 |
| 5.8 | 0.020 | 0.216 | 0.001 | 0.004 | 0.001 | 0.001 | 0.123 | 0.002 | 0.000 | 0.003 | 0.003 | 0.016 | 218 | 4.82 |
| 6.0 | 0.011 | 0.139 | 0.000 | 0.003 | 0.001 | 0.001 | 0.080 | 0.002 | 0.000 | 0.004 | 0.003 | 0.013 | 157 | 3.45 |
| 6.2 | 0.005 | 0.072 | 0.000 | 0.001 | 0.000 | 0.000 | 0.039 | 0.001 | 0.000 | 0.003 | 0.002 | 0.009 | 105 | 2.28 |
| 6.4 | 0.003 | 0.059 | 0.000 | 0.001 | 0.000 | 0.001 | 0.030 | 0.001 | 0.000 | 0.003 | 0.001 | 0.015 | 73.8 | 1.54 |
| 6.6 | 0.002 | 0.039 | 0.000 | 0.000 | 0.000 | 0.000 | 0.020 | 0.001 | 0.000 | 0.003 | 0.000 | 0.011 | 47.6 | 0.965 |
| 6.8 | 0.000 | 0.007 | 0.000 | 0.000 | 0.000 | 0.000 | 0.003 | 0.000 | 0.000 | 0.001 | 0.000 | 0.002 | 21.7 | 0.437 |
| 7.0 | 0.000 | 0.000 | 0.000 | 0.000 | 0.000 | 0.000 | 0.000 | 0.000 | 0.000 | 0.000 | 0.000 | 0.000 | 5.99 | 0.121 |
| 9.8 | 0.002 | 0.001 | 0.000 | 0.001 | 0.000 | 0.003 | 0.000 | 0.000 | 0.000 | 0.000 | 0.000 | 0.000 | 37.5 | 1.54 |
| 10.0 | 0.025 | 0.010 | 0.000 | 0.009 | 0.000 | 0.036 | 0.001 | 0.000 | 0.000 | 0.000 | 0.000 | 0.000 | 103 | 4.23 |
| 10.2 | 0.066 | 0.027 | 0.000 | 0.024 | 0.000 | 0.095 | 0.003 | 0.000 | 0.000 | 0.000 | 0.000 | 0.000 | 176 | 7.25 |
| 10.4 | 0.060 | 0.024 | 0.000 | 0.021 | 0.000 | 0.087 | 0.003 | 0.000 | 0.000 | 0.000 | 0.000 | 0.000 | 223 | 9.22 |
| 10.6 | 0.080 | 0.035 | 0.000 | 0.027 | 0.000 | 0.119 | 0.003 | 0.000 | 0.000 | 0.000 | 0.001 | 0.001 | 249 | 10.3 |
| 10.8 | 0.074 | 0.034 | 0.000 | 0.031 | 0.000 | 0.112 | 0.003 | 0.000 | 0.000 | 0.001 | 0.001 | 0.002 | 240 | 9.83 |
| 11.0 | 0.055 | 0.025 | 0.000 | 0.029 | 0.000 | 0.084 | 0.003 | 0.000 | 0.000 | 0.001 | 0.001 | 0.002 | 186 | 7.5 |
| 11.2 | 0.024 | 0.011 | 0.000 | 0.013 | 0.000 | 0.036 | 0.001 | 0.000 | 0.000 | 0.000 | 0.000 | 0.001 | 118 | 4.37 |
| 11.4 | 0.003 | 0.001 | 0.000 | 0.010 | 0.000 | 0.005 | 0.000 | 0.000 | 0.000 | 0.000 | 0.000 | 0.000 | 119 | 2.56 |
| 11.6 | 0.001 | 0.001 | 0.000 | 0.147 | 0.000 | 0.001 | 0.000 | 0.000 | 0.000 | 0.000 | 0.000 | 0.000 | 307 | 4 |
| 11.8 | 0.003 | 0.005 | 0.000 | 0.798 | 0.000 | 0.004 | 0.001 | 0.000 | 0.000 | 0.000 | 0.000 | 0.000 | 712 | 8.78 |
| 12.0 | 0.008 | 0.011 | 0.000 | 1.615 | 0.000 | 0.012 | 0.002 | 0.000 | 0.000 | 0.000 | 0.000 | 0.000 | 1140 | 14.2 |
| 12.2 | 0.010 | 0.014 | 0.000 | 1.817 | 0.000 | 0.018 | 0.002 | 0.000 | 0.000 | 0.000 | 0.000 | 0.000 | 1320 | 16.5 |
| 12.4 | 0.009 | 0.013 | 0.000 | 1.616 | 0.000 | 0.020 | 0.002 | 0.000 | 0.000 | 0.000 | 0.000 | 0.000 | 1120 | 14.2 |
| 12.6 | 0.004 | 0.006 | 0.000 | 0.663 | 0.000 | 0.010 | 0.001 | 0.000 | 0.000 | 0.000 | 0.000 | 0.000 | 661 | 8.44 |
| 12.8 | 0.000 | 0.001 | 0.000 | 0.075 | 0.000 | 0.001 | 0.000 | 0.000 | 0.000 | 0.000 | 0.000 | 0.000 | 250 | 3.22 |
| 13.0 | 0.000 | 0.000 | 0.000 | 0.002 | 0.000 | 0.000 | 0.000 | 0.000 | 0.000 | 0.000 | 0.000 | 0.000 | 57 | 0.739 |
| 18.0 | 0.007 | 0.000 | 0.000 | 0.000 | 0.000 | 0.000 | 0.001 | 0.000 | 0.000 | 0.000 | 0.000 | 0.000 | 74.9 | 1.51 |
| 18.2 | 0.124 | 0.003 | 0.000 | 0.001 | 0.000 | 0.000 | 0.014 | 0.004 | 0.001 | 0.000 | 0.000 | 0.000 | 228 | 4.6 |
| 18.4 | 0.426 | 0.011 | 0.000 | 0.003 | 0.000 | 0.000 | 0.047 | 0.015 | 0.003 | 0.000 | 0.000 | 0.000 | 428 | 8.63 |
| 18.6 | 0.483 | 0.012 | 0.000 | 0.003 | 0.000 | 0.000 | 0.054 | 0.017 | 0.003 | 0.000 | 0.000 | 0.001 | 561 | 11.3 |
| 18.8 | 0.529 | 0.013 | 0.000 | 0.002 | 0.000 | 0.000 | 0.057 | 0.018 | 0.003 | 0.001 | 0.001 | 0.001 | 580 | 11.7 |
| 19.0 | 0.438 | 0.010 | 0.000 | 0.002 | 0.000 | 0.000 | 0.045 | 0.014 | 0.003 | 0.001 | 0.002 | 0.002 | 486 | 9.82 |
| 19.2 | 0.248 | 0.005 | 0.000 | 0.001 | 0.000 | 0.000 | 0.024 | 0.008 | 0.001 | 0.001 | 0.001 | 0.002 | 309 | 6.25 |
| 19.4 | 0.055 | 0.001 | 0.000 | 0.000 | 0.000 | 0.000 | 0.005 | 0.002 | 0.000 | 0.000 | 0.000 | 0.001 | 138 | 2.78 |
| 19.6 | 0.003 | 0.000 | 0.000 | 0.000 | 0.000 | 0.000 | 0.000 | 0.000 | 0.000 | 0.000 | 0.000 | 0.000 | 39.2 | 0.791 |
| 20.8 | 0.009 | 0.001 | 0.000 | 0.000 | 0.000 | 0.005 | 0.000 | 0.000 | 0.000 | 0.000 | 0.000 | 0.000 | 74.7 | 2.61 |
| 21.0 | 0.092 | 0.008 | 0.000 | 0.000 | 0.000 | 0.051 | 0.004 | 0.000 | 0.002 | 0.000 | 0.000 | 0.000 | 194 | 6.79 |
| 21.2 | 0.208 | 0.018 | 0.000 | 0.001 | 0.000 | 0.113 | 0.010 | 0.001 | 0.003 | 0.000 | 0.000 | 0.000 | 321 | 11.2 |
| 21.4 | 0.228 | 0.019 | 0.000 | 0.001 | 0.000 | 0.122 | 0.010 | 0.001 | 0.004 | 0.000 | 0.000 | 0.000 | 365 | 12.7 |
| 21.6 | 0.191 | 0.015 | 0.000 | 0.000 | 0.000 | 0.100 | 0.009 | 0.001 | 0.003 | 0.000 | 0.001 | 0.001 | 298 | 10.3 |
| 21.8 | 0.071 | 0.006 | 0.000 | 0.000 | 0.000 | 0.037 | 0.003 | 0.000 | 0.001 | 0.000 | 0.000 | 0.000 | 167 | 5.79 |
| 22.0 | 0.006 | 0.000 | 0.000 | 0.000 | 0.000 | 0.003 | 0.000 | 0.000 | 0.000 | 0.000 | 0.000 | 0.000 | 59.4 | 2.05 |
| 28.8 | 0.000 | 0.000 | 0.016 | 0.000 | 0.000 | 0.000 | 0.000 | 0.000 | 0.000 | 0.000 | 0.000 | 0.000 | 194 | 7.7 |
| 29.0 | 0.000 | 0.000 | 0.223 | 0.000 | 0.000 | 0.000 | 0.000 | 0.000 | 0.000 | 0.000 | 0.000 | 0.000 | 547 | 21.7 |
| 29.2 | 0.000 | 0.000 | 0.638 | 0.000 | 0.000 | 0.000 | 0.000 | 0.000 | 0.000 | 0.000 | 0.000 | 0.000 | 949 | 37.7 |
| 29.4 | 0.000 | 0.000 | 0.661 | 0.000 | 0.000 | 0.000 | 0.000 | 0.000 | 0.000 | 0.000 | 0.000 | 0.000 | 1110 | 44 |
| 29.6 | 0.000 | 0.000 | 0.597 | 0.000 | 0.000 | 0.000 | 0.000 | 0.000 | 0.000 | 0.000 | 0.000 | 0.000 | 917 | 36.5 |
| 29.8 | 0.000 | 0.000 | 0.209 | 0.000 | 0.000 | 0.000 | 0.000 | 0.000 | 0.000 | 0.000 | 0.000 | 0.000 | 518 | 20.6 |
| 30.0 | 0.000 | 0.000 | 0.015 | 0.000 | 0.000 | 0.000 | 0.000 | 0.000 | 0.000 | 0.000 | 0.000 | 0.000 | 182 | 7.23 |

The peaks at 1.5 keV are below. A peak's place in LAK is the energy that has the same share of the electrons above it.

| Phase | Binding energy (eV) | In LAK (eV) | Height (b/eV per atom) | Made of |
| --- | --- | --- | --- | --- |
| F2-1 | 2.5 ± <0.1 | 2.5 | 664 | Ag d 92% |
| F2-1 | 5.3 ± <0.1 | 5.3 | 302 | Se p 67%, O s 10%, Ag d 10% |
| F2-1 | 10.7 ± 0.1 | 10.8 | 250 | Se s 56%, O s 31% |
| F2-1 | 12.2 ± 0.1 | 12.3 | 1320 | K p 97% |
| F2-1 | 18.7 ± 0.5 | 19.2 | 585 | O s 89%, Se p 10% |
| F2-1 | 21.4 ± 0.4 | 21.8 | 365 | O s 59%, Se s 38% |
| F2-1 | 29.4 ± 0.4 | 29.8 | 1110 | K s 100% |

### K2SeO4, a competing phase

In r²SCAN, on a 5×3×2 mesh, the highest filled level is at 0.9045 eV. The settings and the last cycles are below, and then, as a sample of VASP's projections, those of the highest filled band at the first k-point. The atoms are 48 O, 24 K, 12 Se, in that order.

```
ENCUT = 500
ISMEAR = 0
SIGMA = 0.03
METAGGA = R2SCAN
LORBIT = 1
RWIGS = 0.85 1.45 1.2

       N       E                     dE             d eps       ncg     rms          rms(c)
DAV:   6    -0.794058705429E+03    0.74336E-04   -0.23288E-03 13935   0.144E-01    0.164E-01
DAV:   7    -0.794058678719E+03    0.26710E-04   -0.16986E-04  7755   0.592E-02
   1 F= -.79405868E+03 E0= -.79405868E+03  d E =-.134241E-11

band   288 # energy    0.90450219 # occ.  2.00000000
ion      s     py     pz     px    dxy    dyz    dz2    dxz  x2-y2    tot
    1  0.000  0.004  0.004  0.010  0.000  0.000  0.000  0.000  0.000  0.018
    2  0.000  0.004  0.004  0.010  0.000  0.000  0.000  0.000  0.000  0.018
    3  0.000  0.004  0.004  0.010  0.000  0.000  0.000  0.000  0.000  0.018
    4  0.000  0.004  0.004  0.010  0.000  0.000  0.000  0.000  0.000  0.018
    5  0.000  0.002  0.004  0.008  0.000  0.000  0.000  0.000  0.000  0.014
    6  0.000  0.002  0.004  0.008  0.000  0.000  0.000  0.000  0.000  0.014
    7  0.000  0.002  0.004  0.008  0.000  0.000  0.000  0.000  0.000  0.014
    8  0.000  0.002  0.004  0.008  0.000  0.000  0.000  0.000  0.000  0.014
    9  0.000  0.000  0.001  0.000  0.000  0.000  0.000  0.000  0.000  0.001
   10  0.000  0.000  0.001  0.000  0.000  0.000  0.000  0.000  0.000  0.001
   11  0.000  0.000  0.001  0.000  0.000  0.000  0.000  0.000  0.000  0.001
   12  0.000  0.000  0.001  0.000  0.000  0.000  0.000  0.000  0.000  0.001
   13  0.000  0.004  0.003  0.010  0.000  0.000  0.000  0.000  0.000  0.018
   14  0.000  0.004  0.003  0.010  0.000  0.000  0.000  0.000  0.000  0.018
   15  0.000  0.004  0.003  0.010  0.000  0.000  0.000  0.000  0.000  0.018
   16  0.000  0.004  0.003  0.010  0.000  0.000  0.000  0.000  0.000  0.018
   17  0.000  0.006  0.005  0.008  0.000  0.000  0.000  0.000  0.000  0.019
   18  0.000  0.006  0.005  0.008  0.000  0.000  0.000  0.000  0.000  0.019
   19  0.000  0.006  0.005  0.008  0.000  0.000  0.000  0.000  0.000  0.019
   20  0.000  0.006  0.005  0.008  0.000  0.000  0.000  0.000  0.000  0.019
   21  0.000  0.000  0.027  0.000  0.000  0.000  0.000  0.000  0.000  0.027
   22  0.000  0.000  0.027  0.000  0.000  0.000  0.000  0.000  0.000  0.027
   23  0.000  0.000  0.027  0.000  0.000  0.000  0.000  0.000  0.000  0.027
   24  0.000  0.000  0.027  0.000  0.000  0.000  0.000  0.000  0.000  0.027
   25  0.000  0.000  0.025  0.000  0.000  0.000  0.000  0.000  0.000  0.025
   26  0.000  0.000  0.025  0.000  0.000  0.000  0.000  0.000  0.000  0.025
   27  0.000  0.000  0.025  0.000  0.000  0.000  0.000  0.000  0.000  0.025
   28  0.000  0.000  0.025  0.000  0.000  0.000  0.000  0.000  0.000  0.025
   29  0.000  0.003  0.004  0.009  0.000  0.000  0.000  0.000  0.000  0.016
   30  0.000  0.003  0.004  0.009  0.000  0.000  0.000  0.000  0.000  0.016
   31  0.000  0.003  0.004  0.009  0.000  0.000  0.000  0.000  0.000  0.016
   32  0.000  0.003  0.004  0.009  0.000  0.000  0.000  0.000  0.000  0.016
   33  0.000  0.002  0.002  0.010  0.000  0.000  0.000  0.000  0.000  0.014
   34  0.000  0.002  0.002  0.010  0.000  0.000  0.000  0.000  0.000  0.014
   35  0.000  0.002  0.002  0.010  0.000  0.000  0.000  0.000  0.000  0.014
   36  0.000  0.002  0.002  0.010  0.000  0.000  0.000  0.000  0.000  0.014
   37  0.000  0.000  0.026  0.001  0.000  0.000  0.000  0.000  0.000  0.026
   38  0.000  0.000  0.026  0.001  0.000  0.000  0.000  0.000  0.000  0.026
   39  0.000  0.000  0.026  0.001  0.000  0.000  0.000  0.000  0.000  0.026
   40  0.000  0.000  0.026  0.001  0.000  0.000  0.000  0.000  0.000  0.026
   41  0.000  0.000  0.000  0.000  0.000  0.000  0.000  0.000  0.000  0.000
   42  0.000  0.000  0.000  0.000  0.000  0.000  0.000  0.000  0.000  0.000
   43  0.000  0.000  0.000  0.000  0.000  0.000  0.000  0.000  0.000  0.000
   44  0.000  0.000  0.000  0.000  0.000  0.000  0.000  0.000  0.000  0.000
   45  0.000  0.000  0.001  0.000  0.000  0.000  0.000  0.000  0.000  0.001
   46  0.000  0.000  0.001  0.000  0.000  0.000  0.000  0.000  0.000  0.001
   47  0.000  0.000  0.001  0.000  0.000  0.000  0.000  0.000  0.000  0.001
   48  0.000  0.000  0.001  0.000  0.000  0.000  0.000  0.000  0.000  0.001
   49  0.000  0.000  0.000  0.000  0.000  0.000  0.000  0.000  0.000  0.000
   50  0.000  0.000  0.000  0.000  0.000  0.000  0.000  0.000  0.000  0.000
   51  0.000  0.000  0.000  0.000  0.000  0.000  0.000  0.000  0.000  0.000
   52  0.000  0.000  0.000  0.000  0.000  0.000  0.000  0.000  0.000  0.000
   53  0.000  0.000  0.000  0.000  0.000  0.000  0.000  0.000  0.000  0.000
   54  0.000  0.000  0.000  0.000  0.000  0.000  0.000  0.000  0.000  0.000
   55  0.000  0.000  0.000  0.000  0.000  0.000  0.000  0.000  0.000  0.000
   56  0.000  0.000  0.000  0.000  0.000  0.000  0.000  0.000  0.000  0.000
   57  0.000  0.000  0.000  0.000  0.000  0.000  0.000  0.000  0.000  0.000
   58  0.000  0.000  0.000  0.000  0.000  0.000  0.000  0.000  0.000  0.000
   59  0.000  0.000  0.000  0.000  0.000  0.000  0.000  0.000  0.000  0.000
   60  0.000  0.000  0.000  0.000  0.000  0.000  0.000  0.000  0.000  0.000
   61  0.000  0.000  0.000  0.000  0.000  0.000  0.000  0.000  0.000  0.000
   62  0.000  0.000  0.000  0.000  0.000  0.000  0.000  0.000  0.000  0.000
   63  0.000  0.000  0.000  0.000  0.000  0.000  0.000  0.000  0.000  0.000
   64  0.000  0.000  0.000  0.000  0.000  0.000  0.000  0.000  0.000  0.000
   65  0.000  0.000  0.000  0.000  0.000  0.000  0.000  0.000  0.000  0.000
   66  0.000  0.000  0.000  0.000  0.000  0.000  0.000  0.000  0.000  0.000
   67  0.000  0.000  0.000  0.000  0.000  0.000  0.000  0.000  0.000  0.000
   68  0.000  0.000  0.000  0.000  0.000  0.000  0.000  0.000  0.000  0.000
   69  0.000  0.000  0.000  0.000  0.000  0.000  0.000  0.000  0.000  0.000
   70  0.000  0.000  0.000  0.000  0.000  0.000  0.000  0.000  0.000  0.000
   71  0.000  0.000  0.000  0.000  0.000  0.000  0.000  0.000  0.000  0.000
   72  0.000  0.000  0.000  0.000  0.000  0.000  0.000  0.000  0.000  0.000
   73  0.000  0.000  0.000  0.000  0.000  0.000  0.000  0.000  0.000  0.000
   74  0.000  0.000  0.000  0.000  0.000  0.000  0.000  0.000  0.000  0.000
   75  0.000  0.000  0.000  0.000  0.000  0.000  0.000  0.000  0.000  0.000
   76  0.000  0.000  0.000  0.000  0.000  0.000  0.000  0.000  0.000  0.000
   77  0.000  0.000  0.000  0.000  0.000  0.000  0.000  0.000  0.000  0.000
   78  0.000  0.000  0.000  0.000  0.000  0.000  0.000  0.000  0.000  0.000
   79  0.000  0.000  0.000  0.000  0.000  0.000  0.000  0.000  0.000  0.000
   80  0.000  0.000  0.000  0.000  0.000  0.000  0.000  0.000  0.000  0.000
   81  0.000  0.000  0.000  0.000  0.000  0.000  0.000  0.000  0.000  0.000
   82  0.000  0.000  0.000  0.000  0.000  0.000  0.000  0.000  0.000  0.000
   83  0.000  0.000  0.000  0.000  0.000  0.000  0.000  0.000  0.000  0.000
   84  0.000  0.000  0.000  0.000  0.000  0.000  0.000  0.000  0.000  0.000
tot    0.000  0.088  0.408  0.218  0.000  0.001  0.001  0.002  0.000  0.717
```

In LAK, on a 5×3×2 mesh, the highest filled level is at 0.9088 eV. The settings and the last cycles are below, and then, as a sample of VASP's projections, those of the highest filled band at the first k-point. The atoms are 48 O, 24 K, 12 Se, in that order.

```
ENCUT = 500
ISMEAR = 0
SIGMA = 0.03
METAGGA = LAK
LORBIT = 1
RWIGS = 0.85 1.45 1.2

       N       E                     dE             d eps       ncg     rms          rms(c)
DAV:   7    -0.187679257626E+03   -0.13874E-03   -0.11680E-04  8490   0.411E-02    0.279E-02
DAV:   8    -0.187679291669E+03   -0.34043E-04   -0.60999E-05  7695   0.303E-02
   1 F= -.18767929E+03 E0= -.18767929E+03  d E =-.207670E-12

band   288 # energy    0.90876771 # occ.  2.00000000
ion      s     py     pz     px    dxy    dyz    dz2    dxz  x2-y2    tot
    1  0.000  0.004  0.004  0.010  0.000  0.000  0.000  0.000  0.000  0.018
    2  0.000  0.004  0.004  0.010  0.000  0.000  0.000  0.000  0.000  0.018
    3  0.000  0.004  0.004  0.010  0.000  0.000  0.000  0.000  0.000  0.018
    4  0.000  0.004  0.004  0.010  0.000  0.000  0.000  0.000  0.000  0.018
    5  0.000  0.002  0.004  0.007  0.000  0.000  0.000  0.000  0.000  0.013
    6  0.000  0.002  0.004  0.007  0.000  0.000  0.000  0.000  0.000  0.013
    7  0.000  0.002  0.004  0.007  0.000  0.000  0.000  0.000  0.000  0.013
    8  0.000  0.002  0.004  0.007  0.000  0.000  0.000  0.000  0.000  0.013
    9  0.000  0.000  0.001  0.000  0.000  0.000  0.000  0.000  0.000  0.001
   10  0.000  0.000  0.001  0.000  0.000  0.000  0.000  0.000  0.000  0.001
   11  0.000  0.000  0.001  0.000  0.000  0.000  0.000  0.000  0.000  0.001
   12  0.000  0.000  0.001  0.000  0.000  0.000  0.000  0.000  0.000  0.001
   13  0.000  0.004  0.004  0.010  0.000  0.000  0.000  0.000  0.000  0.018
   14  0.000  0.004  0.004  0.010  0.000  0.000  0.000  0.000  0.000  0.018
   15  0.000  0.004  0.004  0.010  0.000  0.000  0.000  0.000  0.000  0.018
   16  0.000  0.004  0.004  0.010  0.000  0.000  0.000  0.000  0.000  0.018
   17  0.000  0.006  0.005  0.008  0.000  0.000  0.000  0.000  0.000  0.019
   18  0.000  0.006  0.005  0.008  0.000  0.000  0.000  0.000  0.000  0.019
   19  0.000  0.006  0.005  0.008  0.000  0.000  0.000  0.000  0.000  0.019
   20  0.000  0.006  0.005  0.008  0.000  0.000  0.000  0.000  0.000  0.019
   21  0.000  0.000  0.026  0.000  0.000  0.000  0.000  0.000  0.000  0.027
   22  0.000  0.000  0.026  0.000  0.000  0.000  0.000  0.000  0.000  0.027
   23  0.000  0.000  0.026  0.000  0.000  0.000  0.000  0.000  0.000  0.027
   24  0.000  0.000  0.026  0.000  0.000  0.000  0.000  0.000  0.000  0.027
   25  0.000  0.000  0.024  0.000  0.000  0.000  0.000  0.000  0.000  0.024
   26  0.000  0.000  0.024  0.000  0.000  0.000  0.000  0.000  0.000  0.024
   27  0.000  0.000  0.024  0.000  0.000  0.000  0.000  0.000  0.000  0.024
   28  0.000  0.000  0.024  0.000  0.000  0.000  0.000  0.000  0.000  0.024
   29  0.000  0.003  0.004  0.009  0.000  0.000  0.000  0.000  0.000  0.016
   30  0.000  0.003  0.004  0.009  0.000  0.000  0.000  0.000  0.000  0.016
   31  0.000  0.003  0.004  0.009  0.000  0.000  0.000  0.000  0.000  0.016
   32  0.000  0.003  0.004  0.009  0.000  0.000  0.000  0.000  0.000  0.016
   33  0.000  0.002  0.002  0.009  0.000  0.000  0.000  0.000  0.000  0.013
   34  0.000  0.002  0.002  0.009  0.000  0.000  0.000  0.000  0.000  0.013
   35  0.000  0.002  0.002  0.009  0.000  0.000  0.000  0.000  0.000  0.013
   36  0.000  0.002  0.002  0.009  0.000  0.000  0.000  0.000  0.000  0.013
   37  0.000  0.000  0.026  0.001  0.000  0.000  0.000  0.000  0.000  0.027
   38  0.000  0.000  0.026  0.001  0.000  0.000  0.000  0.000  0.000  0.027
   39  0.000  0.000  0.026  0.001  0.000  0.000  0.000  0.000  0.000  0.027
   40  0.000  0.000  0.026  0.001  0.000  0.000  0.000  0.000  0.000  0.027
   41  0.000  0.000  0.000  0.000  0.000  0.000  0.000  0.000  0.000  0.000
   42  0.000  0.000  0.000  0.000  0.000  0.000  0.000  0.000  0.000  0.000
   43  0.000  0.000  0.000  0.000  0.000  0.000  0.000  0.000  0.000  0.000
   44  0.000  0.000  0.000  0.000  0.000  0.000  0.000  0.000  0.000  0.000
   45  0.000  0.000  0.001  0.000  0.000  0.000  0.000  0.000  0.000  0.001
   46  0.000  0.000  0.001  0.000  0.000  0.000  0.000  0.000  0.000  0.001
   47  0.000  0.000  0.001  0.000  0.000  0.000  0.000  0.000  0.000  0.001
   48  0.000  0.000  0.001  0.000  0.000  0.000  0.000  0.000  0.000  0.001
   49  0.000  0.000  0.000  0.000  0.000  0.000  0.000  0.000  0.000  0.000
   50  0.000  0.000  0.000  0.000  0.000  0.000  0.000  0.000  0.000  0.000
   51  0.000  0.000  0.000  0.000  0.000  0.000  0.000  0.000  0.000  0.000
   52  0.000  0.000  0.000  0.000  0.000  0.000  0.000  0.000  0.000  0.000
   53  0.000  0.000  0.000  0.000  0.000  0.000  0.000  0.000  0.000  0.000
   54  0.000  0.000  0.000  0.000  0.000  0.000  0.000  0.000  0.000  0.000
   55  0.000  0.000  0.000  0.000  0.000  0.000  0.000  0.000  0.000  0.000
   56  0.000  0.000  0.000  0.000  0.000  0.000  0.000  0.000  0.000  0.000
   57  0.000  0.000  0.000  0.000  0.000  0.000  0.000  0.000  0.000  0.000
   58  0.000  0.000  0.000  0.000  0.000  0.000  0.000  0.000  0.000  0.000
   59  0.000  0.000  0.000  0.000  0.000  0.000  0.000  0.000  0.000  0.000
   60  0.000  0.000  0.000  0.000  0.000  0.000  0.000  0.000  0.000  0.000
   61  0.000  0.000  0.000  0.000  0.000  0.000  0.000  0.000  0.000  0.000
   62  0.000  0.000  0.000  0.000  0.000  0.000  0.000  0.000  0.000  0.000
   63  0.000  0.000  0.000  0.000  0.000  0.000  0.000  0.000  0.000  0.000
   64  0.000  0.000  0.000  0.000  0.000  0.000  0.000  0.000  0.000  0.000
   65  0.000  0.000  0.000  0.000  0.000  0.000  0.000  0.000  0.000  0.000
   66  0.000  0.000  0.000  0.000  0.000  0.000  0.000  0.000  0.000  0.000
   67  0.000  0.000  0.000  0.000  0.000  0.000  0.000  0.000  0.000  0.000
   68  0.000  0.000  0.000  0.000  0.000  0.000  0.000  0.000  0.000  0.000
   69  0.000  0.000  0.000  0.000  0.000  0.000  0.000  0.000  0.000  0.000
   70  0.000  0.000  0.000  0.000  0.000  0.000  0.000  0.000  0.000  0.000
   71  0.000  0.000  0.000  0.000  0.000  0.000  0.000  0.000  0.000  0.000
   72  0.000  0.000  0.000  0.000  0.000  0.000  0.000  0.000  0.000  0.000
   73  0.000  0.000  0.000  0.000  0.000  0.000  0.000  0.000  0.000  0.000
   74  0.000  0.000  0.000  0.000  0.000  0.000  0.000  0.000  0.000  0.000
   75  0.000  0.000  0.000  0.000  0.000  0.000  0.000  0.000  0.000  0.000
   76  0.000  0.000  0.000  0.000  0.000  0.000  0.000  0.000  0.000  0.000
   77  0.000  0.000  0.000  0.000  0.000  0.000  0.000  0.000  0.000  0.000
   78  0.000  0.000  0.000  0.000  0.000  0.000  0.000  0.000  0.000  0.000
   79  0.000  0.000  0.000  0.000  0.000  0.000  0.000  0.000  0.000  0.000
   80  0.000  0.000  0.000  0.000  0.000  0.000  0.000  0.000  0.000  0.000
   81  0.000  0.000  0.000  0.000  0.000  0.000  0.000  0.000  0.000  0.000
   82  0.000  0.000  0.000  0.000  0.000  0.000  0.000  0.000  0.000  0.000
   83  0.000  0.000  0.000  0.000  0.000  0.000  0.000  0.000  0.000  0.000
   84  0.000  0.000  0.000  0.000  0.000  0.000  0.000  0.000  0.000  0.000
tot    0.000  0.089  0.407  0.216  0.000  0.001  0.001  0.002  0.000  0.716
```

The filled states of r²SCAN, per eV and atom, summed from VASP's projections with a Gaussian of standard deviation 0.15 eV, and the two spectra in barns per eV and atom, are below. Rows with next to no filled states are left out.

| Binding energy (eV) | O s | O p | O d | K s | K p | K d | Se s | Se p | Se d | At 1.5 keV | At 6 keV |
| --- | --- | --- | --- | --- | --- | --- | --- | --- | --- | --- | --- |
| -0.4 | 0.000 | 0.002 | 0.000 | 0.000 | 0.000 | 0.000 | 0.000 | 0.000 | 0.000 | 4.58 | 0.0236 |
| -0.2 | 0.000 | 0.065 | 0.000 | 0.000 | 0.000 | 0.000 | 0.000 | 0.000 | 0.000 | 19.3 | 0.0999 |
| 0.0 | 0.000 | 0.527 | 0.000 | 0.000 | 0.002 | 0.002 | 0.000 | 0.000 | 0.001 | 47.8 | 0.248 |
| 0.2 | 0.000 | 1.201 | 0.000 | 0.000 | 0.004 | 0.005 | 0.000 | 0.000 | 0.001 | 70.4 | 0.366 |
| 0.4 | 0.000 | 0.908 | 0.000 | 0.000 | 0.004 | 0.006 | 0.000 | 0.000 | 0.001 | 63.1 | 0.329 |
| 0.6 | 0.000 | 0.234 | 0.000 | 0.000 | 0.001 | 0.002 | 0.000 | 0.000 | 0.001 | 39 | 0.21 |
| 0.8 | 0.000 | 0.133 | 0.000 | 0.000 | 0.002 | 0.001 | 0.000 | 0.000 | 0.010 | 31.7 | 0.191 |
| 1.0 | 0.001 | 0.493 | 0.000 | 0.000 | 0.007 | 0.003 | 0.000 | 0.001 | 0.044 | 49.1 | 0.324 |
| 1.2 | 0.001 | 0.845 | 0.000 | 0.001 | 0.013 | 0.006 | 0.000 | 0.002 | 0.076 | 73.2 | 0.515 |
| 1.4 | 0.001 | 0.910 | 0.000 | 0.002 | 0.016 | 0.005 | 0.000 | 0.002 | 0.081 | 87.7 | 0.663 |
| 1.6 | 0.000 | 0.941 | 0.000 | 0.005 | 0.017 | 0.005 | 0.000 | 0.002 | 0.081 | 86.9 | 0.708 |
| 1.8 | 0.000 | 0.757 | 0.000 | 0.007 | 0.013 | 0.004 | 0.000 | 0.001 | 0.064 | 68 | 0.588 |
| 2.0 | 0.000 | 0.272 | 0.000 | 0.003 | 0.004 | 0.001 | 0.000 | 0.000 | 0.023 | 37.6 | 0.339 |
| 2.2 | 0.000 | 0.026 | 0.000 | 0.000 | 0.000 | 0.000 | 0.000 | 0.000 | 0.002 | 13.3 | 0.123 |
| 2.4 | 0.000 | 0.001 | 0.000 | 0.000 | 0.000 | 0.000 | 0.000 | 0.000 | 0.000 | 2.85 | 0.0269 |
| 4.2 | 0.001 | 0.003 | 0.000 | 0.000 | 0.000 | 0.000 | 0.000 | 0.002 | 0.000 | 49.1 | 1.1 |
| 4.4 | 0.013 | 0.081 | 0.001 | 0.000 | 0.002 | 0.000 | 0.000 | 0.044 | 0.000 | 181 | 4.06 |
| 4.6 | 0.077 | 0.481 | 0.004 | 0.001 | 0.014 | 0.002 | 0.000 | 0.263 | 0.000 | 388 | 8.71 |
| 4.8 | 0.127 | 0.799 | 0.006 | 0.002 | 0.025 | 0.004 | 0.000 | 0.437 | 0.000 | 486 | 10.9 |
| 5.0 | 0.063 | 0.402 | 0.003 | 0.002 | 0.013 | 0.002 | 0.000 | 0.220 | 0.000 | 358 | 8.06 |
| 5.2 | 0.009 | 0.056 | 0.000 | 0.000 | 0.002 | 0.000 | 0.000 | 0.031 | 0.000 | 155 | 3.48 |
| 5.4 | 0.000 | 0.002 | 0.000 | 0.000 | 0.000 | 0.000 | 0.000 | 0.001 | 0.000 | 38.9 | 0.876 |
| 8.2 | 0.001 | 0.001 | 0.000 | 0.000 | 0.000 | 0.000 | 0.001 | 0.000 | 0.000 | 46.4 | 1.72 |
| 8.4 | 0.029 | 0.017 | 0.000 | 0.000 | 0.008 | 0.000 | 0.026 | 0.000 | 0.000 | 159 | 5.91 |
| 8.6 | 0.166 | 0.095 | 0.002 | 0.000 | 0.043 | 0.000 | 0.147 | 0.000 | 0.000 | 301 | 11.2 |
| 8.8 | 0.185 | 0.107 | 0.002 | 0.001 | 0.046 | 0.000 | 0.165 | 0.000 | 0.000 | 315 | 11.7 |
| 9.0 | 0.043 | 0.025 | 0.001 | 0.000 | 0.010 | 0.000 | 0.039 | 0.000 | 0.000 | 183 | 6.83 |
| 9.2 | 0.002 | 0.001 | 0.000 | 0.000 | 0.001 | 0.000 | 0.002 | 0.000 | 0.000 | 59.2 | 2.21 |
| 10.0 | 0.000 | 0.000 | 0.000 | 0.000 | 0.003 | 0.000 | 0.000 | 0.000 | 0.000 | 81.4 | 0.971 |
| 10.2 | 0.000 | 0.001 | 0.000 | 0.000 | 0.120 | 0.000 | 0.000 | 0.000 | 0.000 | 330 | 3.96 |
| 10.4 | 0.003 | 0.006 | 0.000 | 0.000 | 0.981 | 0.000 | 0.002 | 0.001 | 0.000 | 762 | 9.2 |
| 10.6 | 0.008 | 0.016 | 0.000 | 0.000 | 1.840 | 0.000 | 0.009 | 0.003 | 0.000 | 1050 | 12.8 |
| 10.8 | 0.006 | 0.010 | 0.000 | 0.000 | 0.946 | 0.000 | 0.008 | 0.002 | 0.000 | 1060 | 12.8 |
| 11.0 | 0.004 | 0.006 | 0.000 | 0.000 | 1.152 | 0.000 | 0.004 | 0.001 | 0.000 | 1080 | 13 |
| 11.2 | 0.005 | 0.009 | 0.000 | 0.000 | 1.932 | 0.000 | 0.006 | 0.001 | 0.000 | 1060 | 12.7 |
| 11.4 | 0.002 | 0.004 | 0.000 | 0.000 | 0.740 | 0.000 | 0.003 | 0.001 | 0.000 | 697 | 8.36 |
| 11.6 | 0.000 | 0.000 | 0.000 | 0.000 | 0.058 | 0.000 | 0.000 | 0.000 | 0.000 | 267 | 3.21 |
| 11.8 | 0.000 | 0.000 | 0.000 | 0.000 | 0.001 | 0.000 | 0.000 | 0.000 | 0.000 | 57.1 | 0.688 |
| 17.6 | 0.008 | 0.000 | 0.000 | 0.000 | 0.000 | 0.000 | 0.000 | 0.001 | 0.000 | 167 | 3.4 |
| 17.8 | 0.212 | 0.008 | 0.000 | 0.000 | 0.000 | 0.000 | 0.000 | 0.033 | 0.009 | 566 | 11.5 |
| 18.0 | 1.165 | 0.044 | 0.001 | 0.000 | 0.003 | 0.000 | 0.000 | 0.182 | 0.048 | 1060 | 21.6 |
| 18.2 | 1.256 | 0.047 | 0.001 | 0.000 | 0.003 | 0.000 | 0.000 | 0.197 | 0.051 | 1090 | 22.2 |
| 18.4 | 0.261 | 0.010 | 0.000 | 0.000 | 0.001 | 0.000 | 0.000 | 0.041 | 0.011 | 613 | 12.5 |
| 18.6 | 0.010 | 0.000 | 0.000 | 0.000 | 0.000 | 0.000 | 0.000 | 0.002 | 0.000 | 190 | 3.87 |
| 21.2 | 0.008 | 0.001 | 0.000 | 0.000 | 0.000 | 0.000 | 0.007 | 0.000 | 0.000 | 117 | 4.54 |
| 21.4 | 0.127 | 0.016 | 0.001 | 0.000 | 0.000 | 0.000 | 0.100 | 0.000 | 0.000 | 302 | 11.7 |
| 21.6 | 0.329 | 0.042 | 0.003 | 0.000 | 0.000 | 0.000 | 0.260 | 0.000 | 0.000 | 422 | 16.4 |
| 21.8 | 0.148 | 0.019 | 0.001 | 0.000 | 0.000 | 0.000 | 0.117 | 0.000 | 0.000 | 319 | 12.4 |
| 22.0 | 0.012 | 0.001 | 0.000 | 0.000 | 0.000 | 0.000 | 0.009 | 0.000 | 0.000 | 131 | 5.07 |
| 27.4 | 0.000 | 0.000 | 0.000 | 0.025 | 0.000 | 0.000 | 0.000 | 0.000 | 0.000 | 248 | 9.86 |
| 27.6 | 0.000 | 0.000 | 0.000 | 0.318 | 0.000 | 0.000 | 0.000 | 0.000 | 0.000 | 610 | 24.2 |
| 27.8 | 0.000 | 0.000 | 0.000 | 0.707 | 0.000 | 0.000 | 0.000 | 0.000 | 0.000 | 848 | 33.7 |
| 28.0 | 0.000 | 0.000 | 0.000 | 0.298 | 0.000 | 0.000 | 0.000 | 0.000 | 0.000 | 797 | 31.7 |
| 28.2 | 0.000 | 0.000 | 0.000 | 0.289 | 0.000 | 0.000 | 0.000 | 0.000 | 0.000 | 793 | 31.5 |
| 28.4 | 0.000 | 0.000 | 0.000 | 0.697 | 0.000 | 0.000 | 0.000 | 0.000 | 0.000 | 845 | 33.6 |
| 28.6 | 0.000 | 0.000 | 0.000 | 0.334 | 0.000 | 0.000 | 0.000 | 0.000 | 0.000 | 618 | 24.6 |
| 28.8 | 0.000 | 0.000 | 0.000 | 0.029 | 0.000 | 0.000 | 0.000 | 0.000 | 0.000 | 257 | 10.2 |

The peaks at 1.5 keV are below. A peak's place in LAK is the energy that has the same share of the electrons above it.

| Phase | Binding energy (eV) | In LAK (eV) | Height (b/eV per atom) | Made of |
| --- | --- | --- | --- | --- |
| K2SeO4 | 0.3 ± <0.1 | 0.3 | 70.7 | O p 96% |
| K2SeO4 | 1.5 ± <0.1 | 1.5 | 89.5 | O p 79%, K p 13% |
| K2SeO4 | 4.8 ± <0.1 | 4.8 | 486 | Se p 69%, O s 19% |
| K2SeO4 | 8.7 ± 0.1 | 8.8 | 332 | Se s 47%, O s 43% |
| K2SeO4 | 11.1 ± 0.1 | 11.2 | 1100 | K p 99% |
| K2SeO4 | 18.1 ± 0.5 | 18.6 | 1160 | O s 86%, Se p 14% |
| K2SeO4 | 21.6 ± 0.3 | 21.9 | 422 | O s 51%, Se s 49% |
| K2SeO4 | 27.8 ± 0.4 | 28.2 | 848 | K s 100% |
| K2SeO4 | 28.4 ± 0.4 | 28.8 | 845 | K s 100% |

### Ag2Se, a competing phase

In r²SCAN, on a 8×6×5 mesh, the Fermi level is at 5.2975 eV. The settings and the last cycles are below, and then, as a sample of VASP's projections, those of the highest filled band at the first k-point. The atoms are 4 Se, 8 Ag, in that order.

```
ENCUT = 500
ISMEAR = 0
SIGMA = 0.1
METAGGA = R2SCAN
LORBIT = 1
RWIGS = 1.2 1.45

       N       E                     dE             d eps       ncg     rms          rms(c)
DAV:   6    -0.212802025865E+03   -0.93056E-05   -0.22760E-04 16072   0.716E-02    0.192E-02
DAV:   7    -0.212802030557E+03   -0.46918E-05   -0.11330E-05  7272   0.466E-02
   1 F= -.21280203E+03 E0= -.21280154E+03  d E =-.973549E-03

band    89 # energy    5.27117554 # occ.  1.29014027
ion      s     py     pz     px    dxy    dyz    dz2    dxz  x2-y2  fy3x2   fxyz   fyz2    fz3   fxz2   fzx2    fx3    tot
    1  0.001  0.000  0.009  0.084  0.000  0.000  0.000  0.000  0.000  0.000  0.000  0.000  0.000  0.000  0.000  0.000  0.094
    2  0.001  0.000  0.009  0.084  0.000  0.000  0.000  0.000  0.000  0.000  0.000  0.000  0.000  0.000  0.000  0.000  0.094
    3  0.001  0.000  0.009  0.084  0.000  0.000  0.000  0.000  0.000  0.000  0.000  0.000  0.000  0.000  0.000  0.000  0.094
    4  0.001  0.000  0.009  0.084  0.000  0.000  0.000  0.000  0.000  0.000  0.000  0.000  0.000  0.000  0.000  0.000  0.094
    5  0.000  0.000  0.000  0.000  0.033  0.001  0.000  0.000  0.005  0.000  0.000  0.000  0.000  0.000  0.000  0.000  0.041
    6  0.004  0.002  0.001  0.000  0.002  0.003  0.012  0.029  0.000  0.000  0.000  0.000  0.000  0.000  0.000  0.000  0.054
    7  0.000  0.000  0.000  0.000  0.033  0.001  0.000  0.000  0.005  0.000  0.000  0.000  0.000  0.000  0.000  0.000  0.041
    8  0.004  0.002  0.001  0.000  0.002  0.003  0.012  0.029  0.000  0.000  0.000  0.000  0.000  0.000  0.000  0.000  0.054
    9  0.004  0.002  0.001  0.000  0.002  0.003  0.012  0.029  0.000  0.000  0.000  0.000  0.000  0.000  0.000  0.000  0.054
   10  0.000  0.000  0.000  0.000  0.033  0.001  0.000  0.000  0.005  0.000  0.000  0.000  0.000  0.000  0.000  0.000  0.041
   11  0.004  0.002  0.001  0.000  0.002  0.003  0.012  0.029  0.000  0.000  0.000  0.000  0.000  0.000  0.000  0.000  0.054
   12  0.000  0.000  0.000  0.000  0.033  0.001  0.000  0.000  0.005  0.000  0.000  0.000  0.000  0.000  0.000  0.000  0.041
tot    0.022  0.009  0.040  0.336  0.140  0.018  0.046  0.118  0.019  0.000  0.002  0.002  0.000  0.001  0.001  0.001  0.754
```

In LAK, on a 8×6×5 mesh, the Fermi level is at 5.5686 eV. The settings and the last cycles are below, and then, as a sample of VASP's projections, those of the highest filled band at the first k-point. The atoms are 4 Se, 8 Ag, in that order.

```
ENCUT = 500
ISMEAR = 0
SIGMA = 0.1
METAGGA = LAK
LORBIT = 1
RWIGS = 1.2 1.45

       N       E                     dE             d eps       ncg     rms          rms(c)
DAV:   6     0.292487080010E+03   -0.28471E-03   -0.13958E-03 19840   0.266E-01    0.385E-02
DAV:   7     0.292487077892E+03   -0.21178E-05   -0.25811E-05  9248   0.561E-02
   1 F= 0.29248708E+03 E0= 0.29248754E+03  d E =-.925154E-03

band    89 # energy    5.55248941 # occ.  1.17969709
ion      s     py     pz     px    dxy    dyz    dz2    dxz  x2-y2  fy3x2   fxyz   fyz2    fz3   fxz2   fzx2    fx3    tot
    1  0.005  0.000  0.011  0.073  0.000  0.000  0.000  0.000  0.000  0.000  0.000  0.000  0.000  0.000  0.000  0.000  0.090
    2  0.005  0.000  0.011  0.073  0.000  0.000  0.000  0.000  0.000  0.000  0.000  0.000  0.000  0.000  0.000  0.000  0.090
    3  0.005  0.000  0.011  0.073  0.000  0.000  0.000  0.000  0.000  0.000  0.000  0.000  0.000  0.000  0.000  0.000  0.090
    4  0.005  0.000  0.011  0.073  0.000  0.000  0.000  0.000  0.000  0.000  0.000  0.000  0.000  0.000  0.000  0.000  0.090
    5  0.001  0.000  0.000  0.000  0.038  0.001  0.000  0.000  0.004  0.000  0.000  0.001  0.000  0.000  0.000  0.000  0.046
    6  0.012  0.001  0.001  0.000  0.001  0.004  0.010  0.019  0.000  0.000  0.000  0.000  0.000  0.000  0.000  0.000  0.049
    7  0.001  0.000  0.000  0.000  0.038  0.001  0.000  0.000  0.004  0.000  0.000  0.001  0.000  0.000  0.000  0.000  0.046
    8  0.012  0.001  0.001  0.000  0.001  0.004  0.010  0.019  0.000  0.000  0.000  0.000  0.000  0.000  0.000  0.000  0.049
    9  0.012  0.001  0.001  0.000  0.001  0.004  0.010  0.019  0.000  0.000  0.000  0.000  0.000  0.000  0.000  0.000  0.049
   10  0.001  0.000  0.000  0.000  0.038  0.001  0.000  0.000  0.004  0.000  0.000  0.001  0.000  0.000  0.000  0.000  0.046
   11  0.012  0.001  0.001  0.000  0.001  0.004  0.010  0.019  0.000  0.000  0.000  0.000  0.000  0.000  0.000  0.000  0.049
   12  0.001  0.000  0.000  0.000  0.038  0.001  0.000  0.000  0.004  0.000  0.000  0.001  0.000  0.000  0.000  0.000  0.046
tot    0.073  0.007  0.048  0.294  0.158  0.018  0.041  0.076  0.018  0.001  0.001  0.002  0.000  0.001  0.001  0.001  0.738
```

The filled states of r²SCAN, per eV and atom, summed from VASP's projections with a Gaussian of standard deviation 0.15 eV, and the two spectra in barns per eV and atom, are below. Rows with next to no filled states are left out.

| Binding energy (eV) | Se s | Se p | Se d | Ag s | Ag p | Ag d | Ag f | At 1.5 keV | At 6 keV |
| --- | --- | --- | --- | --- | --- | --- | --- | --- | --- |
| -0.2 | 0.000 | 0.001 | 0.000 | 0.000 | 0.000 | 0.001 | 0.000 | 27.9 | 0.515 |
| 0.0 | 0.000 | 0.014 | 0.000 | 0.001 | 0.001 | 0.012 | 0.000 | 109 | 2.02 |
| 0.2 | 0.000 | 0.068 | 0.000 | 0.004 | 0.008 | 0.059 | 0.001 | 292 | 5.41 |
| 0.4 | 0.002 | 0.176 | 0.001 | 0.012 | 0.023 | 0.163 | 0.003 | 549 | 10.2 |
| 0.6 | 0.003 | 0.249 | 0.001 | 0.021 | 0.035 | 0.248 | 0.004 | 753 | 13.9 |
| 0.8 | 0.004 | 0.235 | 0.001 | 0.024 | 0.036 | 0.252 | 0.004 | 816 | 15.1 |
| 1.0 | 0.004 | 0.194 | 0.001 | 0.025 | 0.034 | 0.227 | 0.003 | 783 | 14.5 |
| 1.2 | 0.004 | 0.168 | 0.001 | 0.026 | 0.034 | 0.215 | 0.003 | 745 | 13.7 |
| 1.4 | 0.006 | 0.162 | 0.001 | 0.026 | 0.036 | 0.226 | 0.003 | 742 | 13.6 |
| 1.6 | 0.007 | 0.155 | 0.001 | 0.025 | 0.038 | 0.244 | 0.003 | 755 | 13.6 |
| 1.8 | 0.008 | 0.134 | 0.001 | 0.028 | 0.036 | 0.254 | 0.002 | 755 | 13.3 |
| 2.0 | 0.008 | 0.111 | 0.001 | 0.028 | 0.031 | 0.262 | 0.002 | 725 | 12.5 |
| 2.2 | 0.007 | 0.082 | 0.001 | 0.024 | 0.024 | 0.238 | 0.001 | 693 | 11.6 |
| 2.4 | 0.007 | 0.054 | 0.001 | 0.022 | 0.017 | 0.218 | 0.001 | 780 | 12.3 |
| 2.6 | 0.011 | 0.066 | 0.001 | 0.035 | 0.021 | 0.396 | 0.001 | 1110 | 16.5 |
| 2.8 | 0.012 | 0.082 | 0.002 | 0.044 | 0.027 | 0.685 | 0.001 | 1680 | 23.4 |
| 3.0 | 0.009 | 0.067 | 0.001 | 0.033 | 0.024 | 0.946 | 0.001 | 2510 | 32.6 |
| 3.2 | 0.009 | 0.042 | 0.002 | 0.020 | 0.018 | 1.600 | 0.001 | 3670 | 45.3 |
| 3.4 | 0.011 | 0.032 | 0.003 | 0.016 | 0.017 | 2.416 | 0.001 | 4840 | 58.4 |
| 3.6 | 0.009 | 0.034 | 0.005 | 0.017 | 0.020 | 2.644 | 0.001 | 5540 | 66.6 |
| 3.8 | 0.006 | 0.044 | 0.005 | 0.022 | 0.025 | 2.627 | 0.001 | 5790 | 69.7 |
| 4.0 | 0.005 | 0.053 | 0.006 | 0.025 | 0.029 | 2.726 | 0.002 | 5780 | 69.7 |
| 4.2 | 0.004 | 0.055 | 0.005 | 0.026 | 0.029 | 2.515 | 0.002 | 5530 | 66.9 |
| 4.4 | 0.004 | 0.057 | 0.005 | 0.030 | 0.028 | 2.314 | 0.002 | 5120 | 62.4 |
| 4.6 | 0.004 | 0.068 | 0.005 | 0.033 | 0.028 | 2.131 | 0.001 | 4610 | 56.9 |
| 4.8 | 0.003 | 0.110 | 0.004 | 0.032 | 0.029 | 1.762 | 0.001 | 3970 | 50 |
| 5.0 | 0.002 | 0.165 | 0.003 | 0.033 | 0.031 | 1.378 | 0.002 | 3270 | 42.5 |
| 5.2 | 0.001 | 0.181 | 0.002 | 0.033 | 0.028 | 1.002 | 0.002 | 2690 | 36.6 |
| 5.4 | 0.001 | 0.218 | 0.002 | 0.045 | 0.031 | 0.962 | 0.001 | 2310 | 33 |
| 5.6 | 0.002 | 0.216 | 0.001 | 0.070 | 0.026 | 0.779 | 0.001 | 1970 | 29.9 |
| 5.8 | 0.002 | 0.212 | 0.001 | 0.108 | 0.021 | 0.561 | 0.001 | 1530 | 25.2 |
| 6.0 | 0.002 | 0.176 | 0.000 | 0.110 | 0.015 | 0.369 | 0.001 | 1020 | 18.1 |
| 6.2 | 0.001 | 0.060 | 0.000 | 0.041 | 0.005 | 0.112 | 0.000 | 510 | 9.49 |
| 6.4 | 0.000 | 0.005 | 0.000 | 0.004 | 0.000 | 0.009 | 0.000 | 169 | 3.23 |
| 12.8 | 0.004 | 0.000 | 0.000 | 0.000 | 0.000 | 0.000 | 0.000 | 88.1 | 4.9 |
| 13.0 | 0.097 | 0.000 | 0.000 | 0.001 | 0.003 | 0.005 | 0.000 | 312 | 17.4 |
| 13.2 | 0.516 | 0.000 | 0.000 | 0.008 | 0.015 | 0.025 | 0.002 | 649 | 36.3 |
| 13.4 | 0.784 | 0.000 | 0.000 | 0.017 | 0.024 | 0.033 | 0.003 | 824 | 46.3 |
| 13.6 | 0.487 | 0.000 | 0.000 | 0.018 | 0.014 | 0.017 | 0.002 | 669 | 37.8 |
| 13.8 | 0.190 | 0.000 | 0.000 | 0.012 | 0.004 | 0.005 | 0.001 | 368 | 21 |
| 14.0 | 0.050 | 0.000 | 0.000 | 0.004 | 0.001 | 0.001 | 0.000 | 145 | 8.31 |
| 14.2 | 0.005 | 0.000 | 0.000 | 0.001 | 0.000 | 0.000 | 0.000 | 40.9 | 2.36 |

The peaks at 1.5 keV are below. A peak's place in LAK is the energy that has the same share of the electrons above it.

| Phase | Binding energy (eV) | In LAK (eV) | Height (b/eV per atom) | Made of |
| --- | --- | --- | --- | --- |
| Ag2Se | 3.9 ± <0.1 | 3.9 | 5820 | Ag d 98% |
| Ag2Se | 13.4 ± 0.1 | 13.3 | 824 | Se s 91% |

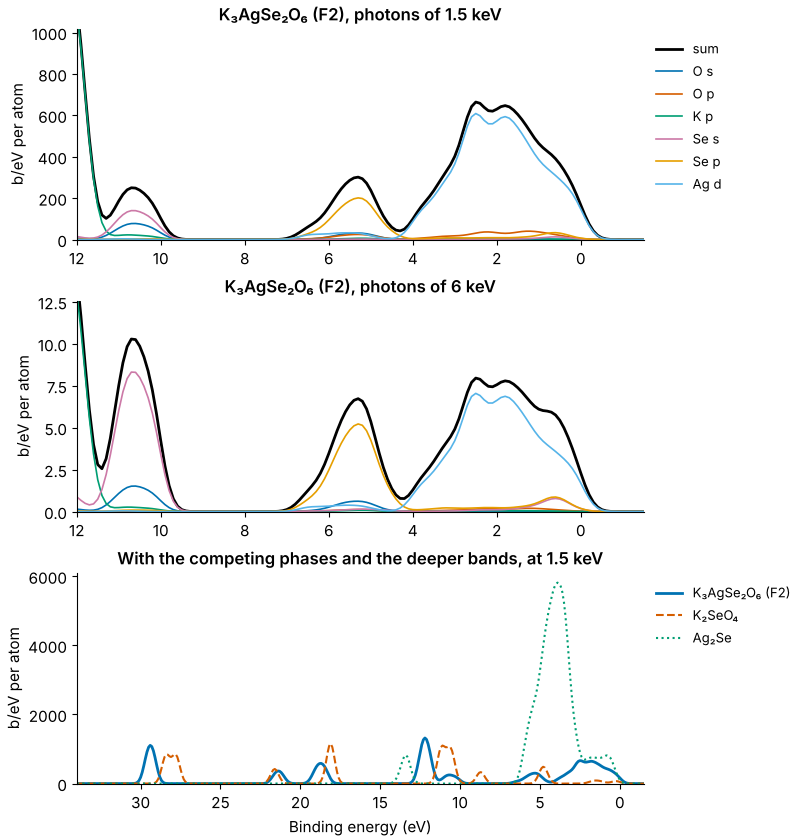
The valence photoemission of K3AgSe2O6 (F2) in r²SCAN without spin–orbit coupling, by orbital at two photon energies, and beside its competing phases. Each crystal's energies are counted from its own valence top, or Fermi level if it has no gap, and lines are drawn 0.6 eV wide. The first two panels are scaled to the upper band, so a deeper peak may run off them.

### Wall times

Each is the whole time from the start to the converged result. Like runs can differ several times over from one machine to another.

```
VASP, r²SCAN, valence states, K3AgSe2O6 (F2-1), 36 atoms, 500 eV, 5×4×2 k-points: 16.7 min on 16 virtual CPU cores (AMD EPYC)
VASP, LAK, valence states, K3AgSe2O6 (F2-1), 36 atoms, 500 eV, 5×4×2 k-points: 15.1 min on 16 virtual CPU cores (AMD EPYC)
VASP, r²SCAN, valence states, K2SeO4, 84 atoms, 500 eV, 5×3×2 k-points: 16.2 min on 60 virtual CPU cores (AMD EPYC)
VASP, LAK, valence states, K2SeO4, 84 atoms, 500 eV, 5×3×2 k-points: 24.5 min on 60 virtual CPU cores (Intel(R) Xeon(R) Processor)
VASP, r²SCAN, valence states, Ag2Se, 12 atoms, 500 eV, 8×6×5 k-points: 3.4 min on 16 virtual CPU cores (AMD EPYC)
VASP, LAK, valence states, Ag2Se, 12 atoms, 500 eV, 8×6×5 k-points: 2.9 min on 16 virtual CPU cores (Intel(R) Xeon(R) Processor)
```

## X-ray absorption at the K edges of K3AgSe2O6, polymorph F2

At a K edge an X-ray lifts a 1s electron into the empty states that have p character at the same atom. The edge's place follows the atom's charge, and its shape the neighbours' arrangement, so it is a fingerprint of the site that needs no long-range order. An electron-loss spectrum at small angles has the same shape.

The hole pulls those states down, so it is put in. For each absorbing site a supercell is converged in r²SCAN at a cutoff of 450 eV, with the atoms held and one electron taken from that atom's 1s shell. With that density held, many more bands are found on a mesh at least as fine, and VASP sums the dipole transitions into the imaginary permittivity ε₂. It prints that multiplied by the factor CH_AMPLIFICATION, and the cross-section is σ = ωε₂V/c, with V the supercell's volume.

A transition's energy is the cost of making the hole, plus the empty level's own energy, which in a metal is counted from the Fermi level. That holds a constant of the absorber's PAW file, so only differences between crystals have meaning. The absorbing atom can have a fuller PAW file than the others, with its hole or without, so one supercell's energy and count of electrons can differ from one absorbing element to the next. The holes are made on sites that are picked to differ in the ground state's core levels and in neighbours, and each stands for the sites that are most like it in both. Quadrupole transitions, spin–orbit coupling, vibrations, multiplets and the hole's lifetime are left out.

Ordering of polymorph F2: F2-1, P1, 36 atoms, standing for orderings with 100% of the polymorph's weight at 300 K. Taken as metals: Ag2Se. Within 0.1 Å F2-1 has the symmetry P-1, so small splittings between sites which that makes alike may be left over from the relaxation.

For reference, K2SeO4 and Ag2Se are relaxed in the same way and put through the same calculation. They made up the lowest mixture of competing phases at 0 K in the learned potential of the structure search. DFT may favour another mixture, so a sample that split could hold other phases, with other spectra.

### K3AgSe2O6, polymorph F2, ordering F2-1

Within 0.02 Å its space group is P1, and its cell of 36 atoms has these vectors in Å, which fix x, y and z: a₁ = (5.7834, 0.0046, -0.0028); a₂ = (0.6528, 7.0501, 0.0096); a₃ = (2.2259, 0.1828, 15.3333). Each atom's number in VASP's tables for this cell (a supercell has its own), its site and its fractional coordinates are:

(This output is printed above, under “NMR shieldings of K3AgSe2O6, polymorph F2”.)

(This table is printed above, under “NMR shieldings of K3AgSe2O6, polymorph F2”.)

Its holes are made in a supercell of 72 atoms, in which a hole's images lie at least 8.7 Å away. The electron leaves the cell, whose charge a uniform background cancels.

With this electronic permittivity, from r²SCAN for independent particles, the images' energy is 0.518 eV.

```
  frequency dependent      REAL DIELECTRIC FUNCTION (independent particle, no local field effects) density-density
     E(ev)        X           Y           Z
  ------------------------------------------------
    0.000000    3.408322    3.118485    3.408564
```

Only the diagonal is shown and used.

A hole in O1's 1s shell, on a 2×2×1 mesh. The settings with the hole are below, and then the last cycles without it and with it.

(This output is printed above, under “Core-level photoemission of K3AgSe2O6, polymorph F2”.)

The transitions use 960 bands on a 3×3×2 mesh, and are amplified 10000 times. These are VASP's rows round the strongest, with the energy in eV on its own scale and ε₂ along xx, yy and zz, cut of the off-diagonal columns, which aren't used:

```
    516.590848830008      0.009703266930      0.038684108845      0.001453353312
    516.611955350222      0.050882007067      0.203414356093      0.007693642882
    516.633061870436      0.190900133030      0.766178758058      0.029279799670
    516.654168390651      0.518940338724      2.094653837719      0.081321147038
    516.675274910865      1.041339590472      4.237230050608      0.168313695761
    516.696381431079      1.580131207727      6.497819311215      0.266036973745
    516.717487951293      1.859684651585      7.741396595312      0.328280232506
    516.738594471507      1.731856277361      7.296386577908      0.320562640295
    516.759700991722      1.289529054000      5.486541026872      0.248791035278
    516.780807511936      0.768924106968      3.293280387174      0.153259545226
    516.801914032150      0.364986159659      1.568795172850      0.074485474112
    516.823020552364      0.135915623628      0.584990268071      0.028183315271
    516.844127072579      0.038821716737      0.167117610101      0.008131428203
```

In the strongest row the mean of xx, yy and zz is 3.31, so before any further broadening σ = 516.7 eV × (3.31/10000) × 1250 Å³/(ħc = 1973.3 eV Å) = 10.8 Mb, as 1 Å² is 100 Mb. The table's scale differs from the bands' by a constant, and on theirs that row is at 2.01 eV.

With the PAW file's arbitrary constant, the hole changes the energy by (-845.505) − (-718.459) = -127.047 eV, and the lowest empty level is at 1.991 eV. So on the scale with that constant, which isn't the photon's energy, the transitions begin at -125.055 eV. This site stands for O1, O11.

A hole in O5's 1s shell, on a 2×2×1 mesh. The settings with the hole are below, and then the last cycles without it and with it.

(This output is printed above, under “Core-level photoemission of K3AgSe2O6, polymorph F2”.)

The transitions use 960 bands on a 3×3×2 mesh, and are amplified 10000 times. These are VASP's rows round the strongest, with the energy in eV on its own scale and ε₂ along xx, yy and zz, cut of the off-diagonal columns, which aren't used:

```
    516.650446013137      0.015103537060      0.007977168964      0.014366889059
    516.671592838269      0.092797776966      0.049084615340      0.087983285638
    516.692739663401      0.404266439221      0.214227630456      0.381783222164
    516.713886488534      1.252658296215      0.665301930772      1.177397708393
    516.735033313666      2.771037062990      1.475673679804      2.589897634024
    516.756180138799      4.394361357106      2.347336872579      4.080073470039
    516.777326963932      5.017034968102      2.688989448629      4.623233254156
    516.798473789064      4.139909850769      2.226687098339      3.783351252386
    516.819620614197      2.476267019947      1.336500150757      2.243133742923
    516.840767439329      1.075162533582      0.582149544556      0.965285503309
    516.861914264462      0.338719467790      0.183907854954      0.301491818336
    516.883061089594      0.077262644610      0.042043318681      0.068224310822
    516.904207914727      0.012716895133      0.006931640020      0.011149706594
```

In the strongest row the mean of xx, yy and zz is 4.11, so before any further broadening σ = 516.8 eV × (4.11/10000) × 1250 Å³/(ħc = 1973.3 eV Å) = 13.5 Mb, as 1 Å² is 100 Mb. The table's scale differs from the bands' by a constant, and on theirs that row is at 2.07 eV.

With the PAW file's arbitrary constant, the hole changes the energy by (-845.562) − (-718.460) = -127.102 eV, and the lowest empty level is at 2.059 eV. So on the scale with that constant, which isn't the photon's energy, the transitions begin at -125.043 eV. This site stands for O5, O9.

A hole in O7's 1s shell, on a 2×2×1 mesh. The settings with the hole are below, and then the last cycles without it and with it.

(This output is printed above, under “Core-level photoemission of K3AgSe2O6, polymorph F2”.)

The transitions use 960 bands on a 3×3×2 mesh, and are amplified 10000 times. These are VASP's rows round the strongest, with the energy in eV on its own scale and ε₂ along xx, yy and zz, cut of the off-diagonal columns, which aren't used:

```
    516.876878793242      0.001040964905      0.000002810994      0.025805649925
    516.898039863484      0.007398070560      0.000019433775      0.182585866803
    516.919200933727      0.036901859427      0.000094299800      0.906815421196
    516.940362003969      0.129181290011      0.000321182339      3.161221802186
    516.961523074212      0.317350403255      0.000767894897      7.734841721031
    516.982684144455      0.547048694741      0.001288764365     13.282380421335
    517.003845214697      0.661627474898      0.001518340945     16.006200454860
    517.025006284940      0.561370189363      0.001255687305     13.534469915563
    517.046167355182      0.334100030884      0.000728941272      8.029372121470
    517.067328425425      0.139455121348      0.000297012856      3.341571435070
    517.088489495667      0.040818766870      0.000084936322      0.975407421071
    517.109650565910      0.008376981456      0.000017045224      0.199674052657
    517.130811636152      0.001205178117      0.000002400222      0.028660872001
```

In the strongest row the mean of xx, yy and zz is 5.56, so before any further broadening σ = 517.0 eV × (5.56/10000) × 1250 Å³/(ħc = 1973.3 eV Å) = 18.2 Mb, as 1 Å² is 100 Mb. The table's scale differs from the bands' by a constant, and on theirs that row is at 2.30 eV.

With the PAW file's arbitrary constant, the hole changes the energy by (-845.804) − (-718.467) = -127.337 eV, and the lowest empty level is at 2.293 eV. So on the scale with that constant, which isn't the photon's energy, the transitions begin at -125.044 eV. This site stands for O6, O7.

A hole in O8's 1s shell, on a 2×2×1 mesh. The settings with the hole are below, and then the last cycles without it and with it.

(This output is printed above, under “Core-level photoemission of K3AgSe2O6, polymorph F2”.)

The transitions use 960 bands on a 3×3×2 mesh, and are amplified 10000 times. These are VASP's rows round the strongest, with the energy in eV on its own scale and ε₂ along xx, yy and zz, cut of the off-diagonal columns, which aren't used:

```
    516.723410566929      0.002191450137      0.022165842046      0.000252571286
    516.744577897693      0.014575457196      0.147470498248      0.001682824421
    516.765745228456      0.068049764613      0.688706631545      0.007870320853
    516.786912559219      0.223846458625      2.266133938774      0.025933551657
    516.808079889982      0.522850840675      5.294991633317      0.060683754123
    516.829247220745      0.880867510622      8.925278503006      0.102454989239
    516.850414551508      1.101271266383     11.168290353670      0.128476185516
    516.871581882272      1.065534175559     10.821838478310      0.124889019954
    516.892749213035      0.831236816174      8.460159141807      0.098092288628
    516.913916543798      0.528809404537      5.395193935563      0.062924739675
    516.935083874561      0.266749840181      2.727790683518      0.032015788565
    516.956251205324      0.102103385598      1.046192571511      0.012354803041
    516.977418536087      0.028617416439      0.293730855956      0.003489071529
```

In the strongest row the mean of xx, yy and zz is 4.13, so before any further broadening σ = 516.9 eV × (4.13/10000) × 1250 Å³/(ħc = 1973.3 eV Å) = 13.5 Mb, as 1 Å² is 100 Mb. The table's scale differs from the bands' by a constant, and on theirs that row is at 2.15 eV.

With the PAW file's arbitrary constant, the hole changes the energy by (-845.701) − (-718.463) = -127.238 eV, and the lowest empty level is at 2.139 eV. So on the scale with that constant, which isn't the photon's energy, the transitions begin at -125.099 eV. This site stands for O4, O8.

A hole in O10's 1s shell, on a 2×2×1 mesh. The settings with the hole are below, and then the last cycles without it and with it.

(This output is printed above, under “Core-level photoemission of K3AgSe2O6, polymorph F2”.)

The transitions use 960 bands on a 3×3×2 mesh, and are amplified 10000 times. These are VASP's rows round the strongest, with the energy in eV on its own scale and ε₂ along xx, yy and zz, cut of the off-diagonal columns, which aren't used:

```
    516.870884205927      0.000061932080      0.022368655136      0.050386368536
    516.892101499628      0.000384424752      0.135398330585      0.305564065439
    516.913318793330      0.001668622355      0.573598493890      1.296901005487
    516.934536087031      0.005064131939      1.700649395845      3.852233797271
    516.955753380733      0.010746197444      3.528712786427      8.007514218031
    516.976970674434      0.015969826173      5.123746481096     11.647505818893
    516.998187968136      0.016984774486      5.205939107870     11.854566959654
    517.019405261838      0.016352354230      3.701233417009      8.442277818978
    517.040622555539      0.035203948646      1.843090179513      4.212186390459
    517.061839849241      0.140085527303      0.651983395398      1.499198339343
    517.083057142942      0.469657362994      0.194680294731      0.469118238392
    517.104274436644      1.159708235448      0.119593620643      0.324448092103
    517.125491730345      2.112293649295      0.164277153748      0.455314661068
```

In the strongest row the mean of xx, yy and zz is 5.69, so before any further broadening σ = 517.0 eV × (5.69/10000) × 1250 Å³/(ħc = 1973.3 eV Å) = 18.6 Mb, as 1 Å² is 100 Mb. The table's scale differs from the bands' by a constant, and on theirs that row is at 2.29 eV.

With the PAW file's arbitrary constant, the hole changes the energy by (-845.636) − (-718.470) = -127.166 eV, and the lowest empty level is at 2.280 eV. So on the scale with that constant, which isn't the photon's energy, the transitions begin at -124.886 eV. This site stands for O3, O10.

A hole in O12's 1s shell, on a 2×2×1 mesh. The settings with the hole are below, and then the last cycles without it and with it.

(This output is printed above, under “Core-level photoemission of K3AgSe2O6, polymorph F2”.)

The transitions use 960 bands on a 3×3×2 mesh, and are amplified 10000 times. These are VASP's rows round the strongest, with the energy in eV on its own scale and ε₂ along xx, yy and zz, cut of the off-diagonal columns, which aren't used:

```
    516.488772154823      0.045268076262      0.025837880605      0.000402174195
    516.509947187199      0.240425568793      0.136885388312      0.002102687911
    516.531122219575      0.910242562767      0.516701487668      0.007811591958
    516.552297251952      2.466107339522      1.395045464791      0.020698481156
    516.573472284328      4.799821004567      2.704553732853      0.039276097110
    516.594647316704      6.734062033817      3.778145741599      0.053584958735
    516.615822349080      6.827232922916      3.813052242326      0.052745710765
    516.636997381457      5.007688769514      2.783935163596      0.037550628624
    516.658172413833      2.656643090106      1.470238189719      0.019354110911
    516.679347446209      1.017737567558      0.560816043690      0.007218141494
    516.700522478586      0.280817666401      0.154125561976      0.001944248613
    516.721697510962      0.055634270308      0.030423639426      0.000377148871
    516.742872543338      0.007888005022      0.004299410773      0.000052511740
```

In the strongest row the mean of xx, yy and zz is 3.56, so before any further broadening σ = 516.6 eV × (3.56/10000) × 1250 Å³/(ħc = 1973.3 eV Å) = 11.7 Mb, as 1 Å² is 100 Mb. The table's scale differs from the bands' by a constant, and on theirs that row is at 1.91 eV.

With the PAW file's arbitrary constant, the hole changes the energy by (-845.326) − (-718.456) = -126.870 eV, and the lowest empty level is at 1.888 eV. So on the scale with that constant, which isn't the photon's energy, the transitions begin at -124.983 eV. This site stands for O2, O12.

A hole in O18's 1s shell, on a 2×2×1 mesh. The settings with the hole are below, and then the last cycles without it and with it.

(This output is printed above, under “Core-level photoemission of K3AgSe2O6, polymorph F2”.)

The transitions use 960 bands on a 3×3×2 mesh, and are amplified 10000 times. These are VASP's rows round the strongest, with the energy in eV on its own scale and ε₂ along xx, yy and zz, cut of the off-diagonal columns, which aren't used:

```
    516.860113213693      0.022884974896      0.015509450899      0.015784414224
    516.881309477521      0.143918419857      0.097572746789      0.099296530468
    516.902505741349      0.636857991103      0.431979093803      0.439601417263
    516.923702005177      1.986233111946      1.348041420245      1.371859596660
    516.944898269005      4.373691612054      2.970431523954      3.023125810329
    516.966094532834      6.812369681420      4.630312657158      4.712992467614
    516.987290796662      7.519034872008      5.115046386617      5.207179583462
    517.008487060490      5.890253473250      4.010688199394      4.083666588881
    517.029683324318      3.279046072716      2.234782165245      2.275882531625
    517.050879588146      1.298110919151      0.885499669556      0.901950913068
    517.072075851974      0.365486632958      0.249519291105      0.254194737956
    517.093272115803      0.073147887765      0.049973670226      0.050915749229
    517.114468379631      0.010395361147      0.007105998422      0.007240347064
```

In the strongest row the mean of xx, yy and zz is 5.95, so before any further broadening σ = 517.0 eV × (5.95/10000) × 1250 Å³/(ħc = 1973.3 eV Å) = 19.5 Mb, as 1 Å² is 100 Mb. The table's scale differs from the bands' by a constant, and on theirs that row is at 2.28 eV.

With the PAW file's arbitrary constant, the hole changes the energy by (-845.913) − (-718.465) = -127.449 eV, and the lowest empty level is at 2.273 eV. So on the scale with that constant, which isn't the photon's energy, the transitions begin at -125.176 eV. This site stands for O13, O14, O15, O16, O17, O18.

A hole in K3's 1s shell, on a 2×2×1 mesh. The settings with the hole are below, and then the last cycles without it and with it.

```
ENCUT = 450
LREAL = Auto
NBANDS = 252
ISMEAR = 0
SIGMA = 0.03
NELECT = 482.0
METAGGA = R2SCAN
ICORELEVEL = 2
CLNT = 2
CLN = 1
CLL = 0
CLZ = 1

       N       E                     dE             d eps       ncg     rms          rms(c)
DAV:   6    -0.721020238459E+03   -0.55497E-04   -0.24686E-03  2730   0.151E-01    0.111E-01
DAV:   7    -0.721020292704E+03   -0.54245E-04   -0.54113E-04  2025   0.601E-02
   1 F= -.72102029E+03 E0= -.72102029E+03  d E =-.989761E-14
the core state eigenenergies are
  37-  1s  -3553.1740  2s   -357.7036  2p   -284.6549

       N       E                     dE             d eps       ncg     rms          rms(c)
DAV:  17    -0.738446284610E+03    0.37463E-03   -0.12711E-03  2235   0.143E-01    0.106E-01
DAV:  18    -0.738446224752E+03    0.59858E-04   -0.60397E-04  2400   0.929E-02
   1 F= -.73844622E+03 E0= -.73844622E+03  d E =-.543180E-38
```

The transitions use 960 bands on a 3×3×2 mesh, and are amplified 500000 times. These are VASP's rows round the strongest, with the energy in eV on its own scale and ε₂ along xx, yy and zz, cut of the off-diagonal columns, which aren't used:

```
   3530.359830735138      0.243590797179      0.156549739328      0.059400540943
   3530.384440881362      0.224644539531      0.171772605582      0.050026448546
   3530.409051027588      0.227228774755      0.223246619289      0.041105049284
   3530.433661173813      0.298278233832      0.302960251795      0.038519851442
   3530.458271320038      0.443623812004      0.370669167860      0.042271266501
   3530.482881466263      0.625992647956      0.391919574238      0.051619551321
   3530.507491612489      0.771151158487      0.360268188684      0.062173032855
   3530.532101758714      0.809497184703      0.301361702997      0.071675103826
   3530.556711904939      0.738654578336      0.246937157925      0.085680373070
   3530.581322051165      0.611048162553      0.204850836064      0.103247506823
   3530.605932197389      0.480892297443      0.176152030404      0.111168379883
   3530.630542343615      0.397544591355      0.183500760317      0.105049810893
   3530.655152489840      0.370952672772      0.234597889012      0.094709469035
```

In the strongest row the mean of xx, yy and zz is 0.398, so before any further broadening σ = 3530.5 eV × (0.398/500000) × 1250 Å³/(ħc = 1973.3 eV Å) = 0.178 Mb, as 1 Å² is 100 Mb. The table's scale differs from the bands' by a constant, and on theirs that row is at 6.30 eV.

With the PAW file's arbitrary constant, the hole changes the energy by (-738.446) − (-721.020) = -17.426 eV, and the lowest empty level is at 3.329 eV. So on the scale with that constant, which isn't the photon's energy, the transitions begin at -14.097 eV. This site stands for K3.

A hole in K4's 1s shell, on a 2×2×1 mesh. The settings with the hole are below, and then the last cycles without it and with it.

```
ENCUT = 450
LREAL = Auto
NBANDS = 252
ISMEAR = 0
SIGMA = 0.03
NELECT = 482.0
METAGGA = R2SCAN
ICORELEVEL = 2
CLNT = 2
CLN = 1
CLL = 0
CLZ = 1

       N       E                     dE             d eps       ncg     rms          rms(c)
DAV:   6    -0.721006932556E+03   -0.23187E-03   -0.19154E-03  2715   0.107E-01    0.101E-01
DAV:   7    -0.721006973341E+03   -0.40784E-04   -0.25117E-04  1755   0.399E-02
   1 F= -.72100697E+03 E0= -.72100697E+03  d E =-.758778E-11
the core state eigenenergies are
  37-  1s  -3553.3271  2s   -357.8514  2p   -284.8033

       N       E                     dE             d eps       ncg     rms          rms(c)
DAV:  20    -0.738304681816E+03    0.14500E-03   -0.21680E-04  1650   0.706E-02    0.818E-02
DAV:  21    -0.738304637424E+03    0.44392E-04   -0.26201E-04  1755   0.584E-02
   1 F= -.73830464E+03 E0= -.73830464E+03  d E =-.133469E-35
```

The transitions use 960 bands on a 3×3×2 mesh, and are amplified 500000 times. These are VASP's rows round the strongest, with the energy in eV on its own scale and ε₂ along xx, yy and zz, cut of the off-diagonal columns, which aren't used:

```
   3539.576961606728      0.101112483904      0.157501339779      0.523929844979
   3539.601570971825      0.116536731034      0.180441670344      0.462864761504
   3539.626180336922      0.161194954722      0.183142115019      0.393780310376
   3539.650789702019      0.226749068852      0.175721505778      0.435150819886
   3539.675399067116      0.291401263489      0.175889393950      0.574822236888
   3539.700008432213      0.361357769177      0.186370448196      0.691932533596
   3539.724617797309      0.445693734600      0.198015154501      0.699855981918
   3539.749227162406      0.488171228249      0.209051396524      0.642197777455
   3539.773836527503      0.433938760594      0.217840717160      0.610998367381
   3539.798445892600      0.325292458552      0.227956014286      0.594611725572
   3539.823055257697      0.237973858729      0.246546758699      0.512618057414
   3539.847664622794      0.190687019773      0.249974863466      0.374741464813
   3539.872273987891      0.159937689506      0.205006625155      0.255592695015
```

In the strongest row the mean of xx, yy and zz is 0.448, so before any further broadening σ = 3539.7 eV × (0.448/500000) × 1250 Å³/(ħc = 1973.3 eV Å) = 0.201 Mb, as 1 Å² is 100 Mb. The table's scale differs from the bands' by a constant, and on theirs that row is at 15.51 eV.

With the PAW file's arbitrary constant, the hole changes the energy by (-738.305) − (-721.007) = -17.298 eV, and the lowest empty level is at 2.678 eV. So on the scale with that constant, which isn't the photon's energy, the transitions begin at -14.619 eV. This site stands for K4.

A hole in K5's 1s shell, on a 2×2×1 mesh. The settings with the hole are below, and then the last cycles without it and with it.

```
ENCUT = 450
LREAL = Auto
NBANDS = 252
ISMEAR = 0
SIGMA = 0.03
NELECT = 482.0
METAGGA = R2SCAN
ICORELEVEL = 2
CLNT = 2
CLN = 1
CLL = 0
CLZ = 1

       N       E                     dE             d eps       ncg     rms          rms(c)
DAV:   7    -0.720979718752E+03   -0.72624E-04   -0.69323E-04  2040   0.630E-02    0.737E-02
DAV:   8    -0.720979758933E+03   -0.40181E-04   -0.90635E-05  1230   0.517E-02
   1 F= -.72097976E+03 E0= -.72097976E+03  d E =-.324723E-15
the core state eigenenergies are
  37-  1s  -3553.6475  2s   -358.1623  2p   -285.1152

       N       E                     dE             d eps       ncg     rms          rms(c)
DAV:  16    -0.737823093652E+03    0.18012E-03   -0.10579E-03  2445   0.123E-01    0.159E-01
DAV:  17    -0.737823052659E+03    0.40994E-04   -0.33262E-04  1950   0.471E-02
   1 F= -.73782305E+03 E0= -.73782305E+03  d E =-.120322E-34
```

The transitions use 960 bands on a 3×3×2 mesh, and are amplified 500000 times. These are VASP's rows round the strongest, with the energy in eV on its own scale and ε₂ along xx, yy and zz, cut of the off-diagonal columns, which aren't used:

```
   3532.318079219000      0.209824174027      0.180208228869      0.233191243927
   3532.342729026123      0.206872601837      0.153616832359      0.277906308421
   3532.367378833246      0.233405149222      0.141502385513      0.295600477651
   3532.392028640370      0.272233075943      0.169454057696      0.266805270361
   3532.416678447493      0.327392784737      0.250607910450      0.235064006336
   3532.441328254616      0.381596674324      0.344735613708      0.240325858965
   3532.465978061739      0.388641494142      0.383228575050      0.260493728933
   3532.490627868863      0.346624778554      0.354716679218      0.249813830538
   3532.515277675986      0.312379568988      0.314293816281      0.207705819478
   3532.539927483109      0.313457789517      0.295099104541      0.168612382391
   3532.564577290233      0.314433008128      0.292423538705      0.148988429859
   3532.589227097356      0.288421090634      0.301583582720      0.138386298718
   3532.613876904479      0.261389521324      0.304368844768      0.123544972873
```

In the strongest row the mean of xx, yy and zz is 0.344, so before any further broadening σ = 3532.5 eV × (0.344/500000) × 1250 Å³/(ħc = 1973.3 eV Å) = 0.154 Mb, as 1 Å² is 100 Mb. The table's scale differs from the bands' by a constant, and on theirs that row is at 8.25 eV.

With the PAW file's arbitrary constant, the hole changes the energy by (-737.823) − (-720.980) = -16.843 eV, and the lowest empty level is at 3.091 eV. So on the scale with that constant, which isn't the photon's energy, the transitions begin at -13.752 eV. This site stands for K2, K5.

A hole in K6's 1s shell, on a 2×2×1 mesh. The settings with the hole are below, and then the last cycles without it and with it.

```
ENCUT = 450
LREAL = Auto
NBANDS = 252
ISMEAR = 0
SIGMA = 0.03
NELECT = 482.0
METAGGA = R2SCAN
ICORELEVEL = 2
CLNT = 2
CLN = 1
CLL = 0
CLZ = 1

       N       E                     dE             d eps       ncg     rms          rms(c)
DAV:   7    -0.721008072641E+03   -0.72643E-04   -0.65956E-04  2055   0.655E-02    0.723E-02
DAV:   8    -0.721008103727E+03   -0.31086E-04   -0.75035E-05  1200   0.540E-02
   1 F= -.72100810E+03 E0= -.72100810E+03  d E =-.117220E-12
the core state eigenenergies are
  37-  1s  -3553.1123  2s   -357.6436  2p   -284.5948

       N       E                     dE             d eps       ncg     rms          rms(c)
DAV:  19    -0.738440514714E+03    0.10719E-03   -0.20113E-04  1455   0.592E-02    0.191E-01
DAV:  20    -0.738440483215E+03    0.31499E-04   -0.54389E-04  2250   0.778E-02
   1 F= -.73844048E+03 E0= -.73844048E+03  d E =-.140894E-11
```

The transitions use 960 bands on a 3×3×2 mesh, and are amplified 500000 times. These are VASP's rows round the strongest, with the energy in eV on its own scale and ε₂ along xx, yy and zz, cut of the off-diagonal columns, which aren't used:

```
   3539.312670731419      0.134930702026      0.443308483748      0.125318871922
   3539.337282173895      0.143379077150      0.471852798736      0.136205445806
   3539.361893616371      0.137585160675      0.463495716892      0.146723472122
   3539.386505058847      0.131214737398      0.492497727917      0.165965888989
   3539.411116501323      0.129745795429      0.588369944968      0.183007262767
   3539.435727943800      0.130183086479      0.694492371751      0.182656945928
   3539.460339386276      0.127217573007      0.736461906667      0.168922087612
   3539.484950828752      0.119691409350      0.691619902107      0.147830005268
   3539.509562271228      0.114051793094      0.611326298174      0.121565526379
   3539.534173713705      0.116376353922      0.557556979639      0.101535181296
   3539.558785156181      0.124466383517      0.527376147992      0.101799042324
   3539.583396598657      0.136386459757      0.491503889877      0.121596278768
   3539.608008041133      0.151046643896      0.461764567650      0.141833360358
```

In the strongest row the mean of xx, yy and zz is 0.344, so before any further broadening σ = 3539.5 eV × (0.344/500000) × 1250 Å³/(ħc = 1973.3 eV Å) = 0.154 Mb, as 1 Å² is 100 Mb. The table's scale differs from the bands' by a constant, and on theirs that row is at 15.25 eV.

With the PAW file's arbitrary constant, the hole changes the energy by (-738.440) − (-721.008) = -17.432 eV, and the lowest empty level is at 3.372 eV. So on the scale with that constant, which isn't the photon's energy, the transitions begin at -14.060 eV. This site stands for K1, K6.

A hole in K7's 1s shell, on a 2×2×1 mesh. The settings with the hole are below, and then the last cycles without it and with it.

```
ENCUT = 450
LREAL = Auto
NBANDS = 252
ISMEAR = 0
SIGMA = 0.03
NELECT = 482.0
METAGGA = R2SCAN
ICORELEVEL = 2
CLNT = 2
CLN = 1
CLL = 0
CLZ = 1

       N       E                     dE             d eps       ncg     rms          rms(c)
DAV:   6    -0.720976522417E+03   -0.11728E-03   -0.24636E-03  2670   0.144E-01    0.103E-01
DAV:   7    -0.720976517914E+03    0.45025E-05   -0.34973E-04  2040   0.579E-02
   1 F= -.72097652E+03 E0= -.72097652E+03  d E =-.914143E-25
the core state eigenenergies are
  37-  1s  -3553.5514  2s   -358.0638  2p   -285.0170

       N       E                     dE             d eps       ncg     rms          rms(c)
DAV:  15    -0.737878970912E+03    0.30263E-03   -0.64211E-04  2535   0.827E-02    0.357E-01
DAV:  16    -0.737878920736E+03    0.50176E-04   -0.83110E-05  1200   0.418E-02
   1 F= -.73787892E+03 E0= -.73787892E+03  d E =-.153266E-31
```

The transitions use 960 bands on a 3×3×2 mesh, and are amplified 500000 times. These are VASP's rows round the strongest, with the energy in eV on its own scale and ε₂ along xx, yy and zz, cut of the off-diagonal columns, which aren't used:

```
   3531.386089459990      0.441839398846      0.304354157345      0.367347684634
   3531.410737899857      0.504236450708      0.333154716022      0.395536206187
   3531.435386339725      0.516035397290      0.322165222781      0.365832975922
   3531.460034779593      0.482089562329      0.263839788776      0.355377037385
   3531.484683219460      0.486049187584      0.211197863408      0.446281061338
   3531.509331659327      0.557849999936      0.197477611580      0.578093621005
   3531.533980099195      0.609711879235      0.204170625074      0.596773398100
   3531.558628539062      0.565902728888      0.202656722757      0.472633608548
   3531.583276978930      0.470223500746      0.190303392182      0.346100744420
   3531.607925418797      0.400958684605      0.183800968848      0.323384621329
   3531.632573858665      0.360225746616      0.186395289797      0.347422646685
   3531.657222298532      0.319561453413      0.193744094761      0.324264803128
   3531.681870738400      0.293562292454      0.219983593433      0.260310564897
```

In the strongest row the mean of xx, yy and zz is 0.47, so before any further broadening σ = 3531.5 eV × (0.47/500000) × 1250 Å³/(ħc = 1973.3 eV Å) = 0.21 Mb, as 1 Å² is 100 Mb. The table's scale differs from the bands' by a constant, and on theirs that row is at 7.32 eV.

With the PAW file's arbitrary constant, the hole changes the energy by (-737.879) − (-720.977) = -16.902 eV, and the lowest empty level is at 3.510 eV. So on the scale with that constant, which isn't the photon's energy, the transitions begin at -13.392 eV. This site stands for K7, K9.

A hole in K8's 1s shell, on a 2×2×1 mesh. The settings with the hole are below, and then the last cycles without it and with it.

```
ENCUT = 450
LREAL = Auto
NBANDS = 252
ISMEAR = 0
SIGMA = 0.03
NELECT = 482.0
METAGGA = R2SCAN
ICORELEVEL = 2
CLNT = 2
CLN = 1
CLL = 0
CLZ = 1

       N       E                     dE             d eps       ncg     rms          rms(c)
DAV:   6    -0.721020160283E+03   -0.62000E-04   -0.24474E-03  2730   0.148E-01    0.109E-01
DAV:   7    -0.721020210366E+03   -0.50083E-04   -0.51285E-04  2040   0.593E-02
   1 F= -.72102021E+03 E0= -.72102021E+03  d E =-.150898E-21
the core state eigenenergies are
  37-  1s  -3553.1730  2s   -357.7027  2p   -284.6541

       N       E                     dE             d eps       ncg     rms          rms(c)
DAV:  20    -0.738446734241E+03    0.79173E-04   -0.45212E-04  2175   0.684E-02    0.553E-02
DAV:  21    -0.738446720925E+03    0.13316E-04   -0.90226E-05  1200   0.268E-02
   1 F= -.73844672E+03 E0= -.73844672E+03  d E =-.617543E-39
```

The transitions use 960 bands on a 3×3×2 mesh, and are amplified 500000 times. These are VASP's rows round the strongest, with the energy in eV on its own scale and ε₂ along xx, yy and zz, cut of the off-diagonal columns, which aren't used:

```
   3530.371549983856      0.232829841059      0.156666752746      0.056611869847
   3530.396166002923      0.218034918363      0.185330403656      0.045672333535
   3530.420782021990      0.244853567574      0.251527956192      0.038990925657
   3530.445398041057      0.340780184659      0.329216970677      0.038691484911
   3530.470014060124      0.496505292670      0.381497509105      0.044405904080
   3530.494630079191      0.668719298398      0.385202839595      0.054548108279
   3530.519246098258      0.788007959719      0.343326481969      0.064847293694
   3530.543862117325      0.801109920604      0.284262923975      0.076864970426
   3530.568478136392      0.713155351936      0.232638223436      0.094709692696
   3530.593094155459      0.575226965338      0.191734452140      0.110055852498
   3530.617710174527      0.451406172877      0.173572540877      0.110741647791
   3530.642326193593      0.388985413473      0.202280244574      0.100773217945
   3530.666942212661      0.366710050084      0.264739286870      0.090935178806
```

In the strongest row the mean of xx, yy and zz is 0.399, so before any further broadening σ = 3530.5 eV × (0.399/500000) × 1250 Å³/(ħc = 1973.3 eV Å) = 0.178 Mb, as 1 Å² is 100 Mb. The table's scale differs from the bands' by a constant, and on theirs that row is at 6.31 eV.

With the PAW file's arbitrary constant, the hole changes the energy by (-738.447) − (-721.020) = -17.427 eV, and the lowest empty level is at 3.331 eV. So on the scale with that constant, which isn't the photon's energy, the transitions begin at -14.095 eV. This site stands for K8.

A hole in Se3's 1s shell, on a 2×2×1 mesh. The settings with the hole are below, and then the last cycles without it and with it.

```
ENCUT = 450
LREAL = Auto
NBANDS = 251
ISMEAR = 0
SIGMA = 0.03
METAGGA = R2SCAN
ICORELEVEL = 2
CLNT = 3
CLN = 1
CLL = 0
CLZ = 1
NELECT = 480.0

       N       E                     dE             d eps       ncg     rms          rms(c)
DAV:   6    -0.718470151049E+03   -0.19512E-03   -0.18588E-03  2235   0.106E-01    0.849E-02
DAV:   7    -0.718470190859E+03   -0.39810E-04   -0.19493E-04  1590   0.354E-02
   1 F= -.71847019E+03 E0= -.71847019E+03  d E =-.104553E-14
the core state eigenenergies are
  55-  1s -12574.6086  2s  -1628.4368  2p  -1436.3450  3s   -220.6307  3p   -159.3187
       3d    -57.5387

       N       E                     dE             d eps       ncg     rms          rms(c)
DAV:  16    -0.408019256287E+03    0.21131E-03   -0.85627E-04  2445   0.129E-01    0.424E-02
DAV:  17    -0.408019256505E+03   -0.21850E-06   -0.61245E-04  2250   0.795E-02
   1 F= -.40801926E+03 E0= -.40801926E+03  d E =-.142056E-17
```

The transitions use 960 bands on a 3×3×2 mesh, and are amplified 6e+06 times. These are VASP's rows round the strongest, with the energy in eV on its own scale and ε₂ along xx, yy and zz, cut of the off-diagonal columns, which aren't used:

```
  12504.552241896723      0.001733868805      0.000010157154      0.000004378139
  12504.576660677212      0.029289650784      0.000172563240      0.000073351021
  12504.601079457701      0.307661290303      0.001822642910      0.000764263815
  12504.625498238191      2.009435743136      0.011967671335      0.004952139350
  12504.649917018678      8.160144555730      0.048848257781      0.019954635005
  12504.674335799167     20.602604604992      0.123935465940      0.050001405588
  12504.698754579656     32.338772035929      0.195444897144      0.077909718516
  12504.723173360146     31.555668353173      0.191562269635      0.075483701089
  12504.747592140635     19.140711393267      0.116688241914      0.045472210869
  12504.772010921124      7.216710219740      0.044173684224      0.017032498024
  12504.796429701613      1.691196899439      0.010444661319      0.004013427455
  12504.820848482101      0.246318507732      0.002810281753      0.001717843706
  12504.845267262590      0.022307015472      0.019450674397      0.017155570139
```

In the strongest row the mean of xx, yy and zz is 10.9, so before any further broadening σ = 12504.7 eV × (10.9/6e+06) × 1250 Å³/(ħc = 1973.3 eV Å) = 1.44 Mb, as 1 Å² is 100 Mb. The table's scale differs from the bands' by a constant, and on theirs that row is at 1.16 eV.

With the PAW file's arbitrary constant, the hole changes the energy by (-408.019) − (-718.470) = 310.451 eV, and the lowest empty level is at 1.165 eV. So on the scale with that constant, which isn't the photon's energy, the transitions begin at 311.615 eV. This site stands for Se2, Se3.

A hole in Se4's 1s shell, on a 2×2×1 mesh. The settings with the hole are below, and then the last cycles without it and with it.

```
ENCUT = 450
LREAL = Auto
NBANDS = 251
ISMEAR = 0
SIGMA = 0.03
METAGGA = R2SCAN
ICORELEVEL = 2
CLNT = 3
CLN = 1
CLL = 0
CLZ = 1
NELECT = 480.0

       N       E                     dE             d eps       ncg     rms          rms(c)
DAV:   6    -0.718470254798E+03   -0.17117E-03   -0.19293E-03  2235   0.109E-01    0.863E-02
DAV:   7    -0.718470301054E+03   -0.46257E-04   -0.23384E-04  1785   0.375E-02
   1 F= -.71847030E+03 E0= -.71847030E+03  d E =-.816724E-15
the core state eigenenergies are
  55-  1s -12574.8919  2s  -1628.7157  2p  -1436.6250  3s   -220.8853  3p   -159.5728
       3d    -57.7915

       N       E                     dE             d eps       ncg     rms          rms(c)
DAV:  17    -0.407838732649E+03    0.12687E-03   -0.25907E-04  1875   0.885E-02    0.213E-02
DAV:  18    -0.407838731417E+03    0.12324E-05   -0.28411E-04  1830   0.452E-02
   1 F= -.40783873E+03 E0= -.40783873E+03  d E =-.154559E-19
```

The transitions use 960 bands on a 3×3×2 mesh, and are amplified 6e+06 times. These are VASP's rows round the strongest, with the energy in eV on its own scale and ε₂ along xx, yy and zz, cut of the off-diagonal columns, which aren't used:

```
  12504.562690321909      0.008359487260      0.000018074166      0.000864944330
  12504.587106447590      0.103663011235      0.000224756960      0.010752769907
  12504.611522573270      0.806108520621      0.001746403143      0.084026670904
  12504.635938698950      3.939458374861      0.008528505827      0.414083969379
  12504.660354824631     12.129833574666      0.027114072413      1.294239091150
  12504.684770950311     23.600083762755      0.067997164811      2.615869390676
  12504.709187075990     29.123434064655      0.217035862434      3.763370347136
  12504.733603201672     22.987803030630      0.862504704354      5.435542332351
  12504.758019327352     12.054943123536      2.658755117319     10.513924810677
  12504.782435453031      5.051589785546      5.325446382752     18.928838674591
  12504.806851578713      2.601833003081      6.719318678685     23.401544133378
  12504.831267704392      1.619186110541      5.318084169360     18.423884131304
  12504.855683830072      0.788594343987      2.639636689225      9.118215921755
```

In the strongest row the mean of xx, yy and zz is 11, so before any further broadening σ = 12504.7 eV × (11/6e+06) × 1250 Å³/(ħc = 1973.3 eV Å) = 1.46 Mb, as 1 Å² is 100 Mb. The table's scale differs from the bands' by a constant, and on theirs that row is at 1.17 eV.

With the PAW file's arbitrary constant, the hole changes the energy by (-407.839) − (-718.470) = 310.632 eV, and the lowest empty level is at 1.159 eV. So on the scale with that constant, which isn't the photon's energy, the transitions begin at 311.790 eV. This site stands for Se1, Se4.

A hole in Se6's 1s shell, on a 2×2×1 mesh. The settings with the hole are below, and then the last cycles without it and with it.

```
ENCUT = 450
LREAL = Auto
NBANDS = 251
ISMEAR = 0
SIGMA = 0.03
METAGGA = R2SCAN
ICORELEVEL = 2
CLNT = 3
CLN = 1
CLL = 0
CLZ = 1
NELECT = 480.0

       N       E                     dE             d eps       ncg     rms          rms(c)
DAV:   6    -0.718470805357E+03   -0.18307E-03   -0.17615E-03  2250   0.104E-01    0.857E-02
DAV:   7    -0.718470846131E+03   -0.40774E-04   -0.20046E-04  1605   0.365E-02
   1 F= -.71847085E+03 E0= -.71847085E+03  d E =-.821752E-15
the core state eigenenergies are
  55-  1s -12574.2912  2s  -1628.1231  2p  -1436.0303  3s   -220.3363  3p   -159.0247
       3d    -57.2458

       N       E                     dE             d eps       ncg     rms          rms(c)
DAV:  15    -0.408095348346E+03    0.10782E-03   -0.64002E-04  2145   0.693E-02    0.673E-02
DAV:  16    -0.408095311133E+03    0.37213E-04   -0.42354E-05  1200   0.174E-02
   1 F= -.40809531E+03 E0= -.40809531E+03  d E =-.146568E-20
```

The transitions use 960 bands on a 3×3×2 mesh, and are amplified 6e+06 times. These are VASP's rows round the strongest, with the energy in eV on its own scale and ε₂ along xx, yy and zz, cut of the off-diagonal columns, which aren't used:

```
  12504.714889435953     23.232439459588      0.006014209238      4.184186529483
  12504.739315680121     11.910635081988      0.005216149689      2.194642754393
  12504.763741924289      3.889063197032      0.019483910118      1.231857361080
  12504.788168168459      1.212676813221      0.100796492910      3.150051074368
  12504.812594412628      1.649973386538      0.343253917926     10.305401972188
  12504.837020656796      3.364620453348      0.734675614612     22.024773379417
  12504.861446900964      4.559225151133      0.987987833523     29.618765175289
  12504.885873145135      3.899258941976      0.835980814317     25.063117498604
  12504.910299389303      2.102843256616      0.445646276726     13.361201102645
  12504.934725633471      0.715506389078      0.149816174522      4.491725502606
  12504.959151877640      0.153628855188      0.031779223358      0.952733619402
  12504.983578121810      0.020808500555      0.004253760780      0.127509689730
  12505.008004365978      0.001776537900      0.000359137154      0.010763100843
```

In the strongest row the mean of xx, yy and zz is 11.7, so before any further broadening σ = 12504.9 eV × (11.7/6e+06) × 1250 Å³/(ħc = 1973.3 eV Å) = 1.55 Mb, as 1 Å² is 100 Mb. The table's scale differs from the bands' by a constant, and on theirs that row is at 1.32 eV.

With the PAW file's arbitrary constant, the hole changes the energy by (-408.095) − (-718.471) = 310.376 eV, and the lowest empty level is at 1.147 eV. So on the scale with that constant, which isn't the photon's energy, the transitions begin at 311.522 eV. This site stands for Se5, Se6.

A hole in Ag1's 1s shell, on a 2×2×1 mesh. The settings with the hole are below, and then the last cycles without it and with it.

```
ENCUT = 450
LREAL = Auto
NBANDS = 255
ISMEAR = 0
SIGMA = 0.03
NELECT = 488.0
METAGGA = R2SCAN
ICORELEVEL = 2
CLNT = 4
CLN = 1
CLL = 0
CLZ = 1

       N       E                     dE             d eps       ncg     rms          rms(c)
DAV:   6    -0.716343914736E+03   -0.21218E-03   -0.17957E-03  2820   0.138E-01    0.855E-02
DAV:   7    -0.716343963792E+03   -0.49056E-04   -0.27264E-04  1815   0.446E-02
   1 F= -.71634396E+03 E0= -.71634396E+03  d E =-.962342E-22
the core state eigenenergies are
  67-  1s -25429.6615  2s  -3763.0930  2p  -3380.7584  3s   -695.8994  3p   -569.0671
       3d   -368.9986

       N       E                     dE             d eps       ncg     rms          rms(c)
DAV:  16    -0.703175869049E+03    0.13525E-03   -0.10157E-03  2535   0.114E-01    0.365E-02
DAV:  17    -0.703175860328E+03    0.87209E-05   -0.29827E-04  1845   0.470E-02
   1 F= -.70317586E+03 E0= -.70317586E+03  d E =-.737501E-13
```

The transitions use 960 bands on a 3×3×2 mesh, and are amplified 2e+07 times. These are VASP's rows round the strongest, with the energy in eV on its own scale and ε₂ along xx, yy and zz, cut of the off-diagonal columns, which aren't used:

```
  25327.434759235319      0.566715695137      0.071992542118      0.104698274571
  25327.460319834194      0.629003920507      0.067188727558      0.102729558420
  25327.485880433065      0.651901761288      0.058287106886      0.101810173115
  25327.511441031940      0.701275144401      0.058875631628      0.101126424554
  25327.537001630812      0.821230553638      0.072889533312      0.097529778481
  25327.562562229687      0.931307407284      0.096152088944      0.085332343239
  25327.588122828558      0.921915848231      0.127577192545      0.065376197158
  25327.613683427429      0.805461661135      0.157330575969      0.046509143214
  25327.639244026304      0.677088902448      0.172396927428      0.040160385979
  25327.664804625176      0.588347067541      0.180497464639      0.054713888431
  25327.690365224051      0.502456851426      0.187521155107      0.088934790321
  25327.715925822922      0.387217566691      0.177734043933      0.125158921888
  25327.741486421797      0.286796297455      0.145275637416      0.144038272132
```

In the strongest row the mean of xx, yy and zz is 0.372, so before any further broadening σ = 25327.6 eV × (0.372/2e+07) × 1250 Å³/(ħc = 1973.3 eV Å) = 0.0298 Mb, as 1 Å² is 100 Mb. The table's scale differs from the bands' by a constant, and on theirs that row is at 5.87 eV.

With the PAW file's arbitrary constant, the hole changes the energy by (-703.176) − (-716.344) = 13.168 eV, and the lowest empty level is at 1.822 eV. So on the scale with that constant, which isn't the photon's energy, the transitions begin at 14.990 eV. This site stands for Ag1.

A hole in Ag2's 1s shell, on a 2×2×1 mesh. The settings with the hole are below, and then the last cycles without it and with it.

```
ENCUT = 450
LREAL = Auto
NBANDS = 255
ISMEAR = 0
SIGMA = 0.03
NELECT = 488.0
METAGGA = R2SCAN
ICORELEVEL = 2
CLNT = 4
CLN = 1
CLL = 0
CLZ = 1

       N       E                     dE             d eps       ncg     rms          rms(c)
DAV:   8    -0.716339588823E+03   -0.72231E-04   -0.76965E-05  1290   0.400E-02    0.265E-02
DAV:   9    -0.716339633618E+03   -0.44795E-04   -0.12972E-04  1590   0.338E-02
   1 F= -.71633963E+03 E0= -.71633963E+03  d E =-.504930E-14
the core state eigenenergies are
  67-  1s -25430.4375  2s  -3763.9006  2p  -3381.5652  3s   -696.6958  3p   -569.8637
       3d   -369.7978

       N       E                     dE             d eps       ncg     rms          rms(c)
DAV:  13    -0.702507434465E+03    0.21342E-03   -0.56664E-04  2400   0.784E-02    0.505E-02
DAV:  14    -0.702507368370E+03    0.66095E-04   -0.17070E-04  1590   0.352E-02
   1 F= -.70250737E+03 E0= -.70250737E+03  d E =-.307040E-90
```

The transitions use 960 bands on a 3×3×2 mesh, and are amplified 2e+07 times. These are VASP's rows round the strongest, with the energy in eV on its own scale and ε₂ along xx, yy and zz, cut of the off-diagonal columns, which aren't used:

```
  25325.221188328411      0.099131250908      0.140615032330      0.131945923105
  25325.246753926654      0.130476284494      0.138064568506      0.254552574617
  25325.272319524898      0.232442376484      0.158177970635      0.433937981915
  25325.297885123142      0.288465870735      0.148532463527      0.585723259694
  25325.323450721386      0.256299307115      0.130319146944      0.800116494780
  25325.349016319629      0.204861729772      0.142053593029      1.151500550643
  25325.374581917873      0.178386829933      0.151680600923      1.360343173440
  25325.400147516117      0.173872964729      0.129098212690      1.161180819590
  25325.425713114360      0.194615488271      0.107481794240      0.709282650083
  25325.451278712604      0.245563667102      0.139483805384      0.321612809871
  25325.476844310848      0.314238204543      0.218893785003      0.120248804273
  25325.502409909092      0.345972197780      0.253750747507      0.047734697557
  25325.527975507335      0.290180053538      0.198444373272      0.027584198896
```

In the strongest row the mean of xx, yy and zz is 0.563, so before any further broadening σ = 25325.4 eV × (0.563/2e+07) × 1250 Å³/(ħc = 1973.3 eV Å) = 0.0452 Mb, as 1 Å² is 100 Mb. The table's scale differs from the bands' by a constant, and on theirs that row is at 3.65 eV.

With the PAW file's arbitrary constant, the hole changes the energy by (-702.507) − (-716.340) = 13.832 eV, and the lowest empty level is at 1.566 eV. So on the scale with that constant, which isn't the photon's energy, the transitions begin at 15.398 eV. This site stands for Ag2.

A hole in Ag3's 1s shell, on a 2×2×1 mesh. The settings with the hole are below, and then the last cycles without it and with it.

```
ENCUT = 450
LREAL = Auto
NBANDS = 255
ISMEAR = 0
SIGMA = 0.03
NELECT = 488.0
METAGGA = R2SCAN
ICORELEVEL = 2
CLNT = 4
CLN = 1
CLL = 0
CLZ = 1

       N       E                     dE             d eps       ncg     rms          rms(c)
DAV:   6    -0.716343947360E+03   -0.19510E-03   -0.17826E-03  2805   0.137E-01    0.862E-02
DAV:   7    -0.716344001408E+03   -0.54048E-04   -0.29397E-04  1830   0.462E-02
   1 F= -.71634400E+03 E0= -.71634400E+03  d E =-.995217E-22
the core state eigenenergies are
  67-  1s -25429.6614  2s  -3763.0929  2p  -3380.7583  3s   -695.8992  3p   -569.0669
       3d   -368.9984

       N       E                     dE             d eps       ncg     rms          rms(c)
DAV:  16    -0.703174502707E+03    0.13275E-03   -0.92084E-04  2595   0.113E-01    0.340E-02
DAV:  17    -0.703174495378E+03    0.73291E-05   -0.31221E-04  1800   0.480E-02
   1 F= -.70317450E+03 E0= -.70317450E+03  d E =-.300132E-13
```

The transitions use 960 bands on a 3×3×2 mesh, and are amplified 2e+07 times. These are VASP's rows round the strongest, with the energy in eV on its own scale and ε₂ along xx, yy and zz, cut of the off-diagonal columns, which aren't used:

```
  25327.407271255208      0.458003445660      0.071351387300      0.109843390718
  25327.432831834671      0.565371286598      0.072051368279      0.107402478529
  25327.458392414130      0.642420687471      0.069664909937      0.107824171500
  25327.483952993593      0.669815586361      0.061215990316      0.105849087148
  25327.509513573052      0.716164980036      0.059860352663      0.103749712371
  25327.535074152514      0.834076152697      0.072417517088      0.100422331489
  25327.560634731974      0.942164956259      0.094404386518      0.088323394622
  25327.586195311436      0.926190817800      0.123046425166      0.067440578034
  25327.611755890895      0.801023057658      0.150438139832      0.047255718945
  25327.637316470358      0.667666653240      0.165089768038      0.038969682014
  25327.662877049817      0.581540919978      0.174481717372      0.050680824902
  25327.688437629280      0.506543314023      0.185825824103      0.082979373231
  25327.713998208743      0.399432678002      0.181934492162      0.120595956893
```

In the strongest row the mean of xx, yy and zz is 0.375, so before any further broadening σ = 25327.6 eV × (0.375/2e+07) × 1250 Å³/(ħc = 1973.3 eV Å) = 0.0301 Mb, as 1 Å² is 100 Mb. The table's scale differs from the bands' by a constant, and on theirs that row is at 5.84 eV.

With the PAW file's arbitrary constant, the hole changes the energy by (-703.174) − (-716.344) = 13.170 eV, and the lowest empty level is at 1.823 eV. So on the scale with that constant, which isn't the photon's energy, the transitions begin at 14.993 eV. This site stands for Ag3.

### K2SeO4, a competing phase

Within 0.02 Å its space group is Pna21, and its cell of 84 atoms has these vectors in Å, which fix x, y and z: a₁ = (0.0000, 0.0000, -5.9453); a₂ = (0.0000, -10.2904, 0.0000); a₃ = (-22.6411, 0.0000, 0.0000). Each atom's number in VASP's tables for this cell (a supercell has its own), its site and its fractional coordinates are:

(This output is printed above, under “NMR shieldings of K3AgSe2O6, polymorph F2”.)

(This table is printed above, under “NMR shieldings of K3AgSe2O6, polymorph F2”.)

Its holes are made in a supercell of 168 atoms, in which a hole's images lie at least 11.9 Å away. The electron leaves the cell, whose charge a uniform background cancels.

With this electronic permittivity, from r²SCAN for independent particles, the images' energy is 0.424 eV.

```
  frequency dependent      REAL DIELECTRIC FUNCTION (independent particle, no local field effects) density-density
     E(ev)        X           Y           Z
  ------------------------------------------------
    0.000000    2.785223    2.733003    2.737325
```

Only the diagonal is shown and used.

A hole in O2's 1s shell, on a 2×2×1 mesh. The settings with the hole are below, and then the last cycles without it and with it.

(This output is printed above, under “Core-level photoemission of K3AgSe2O6, polymorph F2”.)

The transitions use 2100 bands on a 3×3×1 mesh, and are amplified 10000 times. These are VASP's rows round the strongest, with the energy in eV on its own scale and ε₂ along xx, yy and zz, cut of the off-diagonal columns, which aren't used:

```
    514.377775733596      0.005430245533      0.010565602789      0.024803753631
    514.399255872195      0.033754351986      0.065687036578      0.154231944223
    514.420736010795      0.146924812298      0.285967672695      0.671554651202
    514.442216149394      0.447412696817      0.870959757065      2.045640934418
    514.463696287993      0.952197013892      1.853874264119      4.354866504786
    514.485176426593      1.414823701421      2.754958373819      6.472450473439
    514.506656565192      1.466234656073      2.855427490549      6.709336752879
    514.528136703792      1.058843039613      2.062291842992      4.846284878963
    514.549616842391      0.532389555590      1.037039309136      2.437250162732
    514.571096980990      0.186245210455      0.362822814460      0.852788754456
    514.592577119590      0.045303355968      0.088263390725      0.207474935486
    514.614057258189      0.007658402947      0.014921981240      0.035078911982
    514.635537396789      0.000899326908      0.001752433154      0.004119954261
```

In the strongest row the mean of xx, yy and zz is 3.68, so before any further broadening σ = 514.5 eV × (3.68/10000) × 2770 Å³/(ħc = 1973.3 eV Å) = 26.6 Mb, as 1 Å² is 100 Mb. The table's scale differs from the bands' by a constant, and on theirs that row is at -0.20 eV.

With the PAW file's arbitrary constant, the hole changes the energy by (-1587.247) − (-1461.847) = -125.400 eV, and the lowest empty level is at -0.219 eV. So on the scale with that constant, which isn't the photon's energy, the transitions begin at -125.619 eV. This site stands for O1, O2, O3, O4, O5, O6, O7, O8, O9, O10, O12.

A hole in O11's 1s shell, on a 2×2×1 mesh. The settings with the hole are below, and then the last cycles without it and with it.

(This output is printed above, under “Core-level photoemission of K3AgSe2O6, polymorph F2”.)

The transitions use 2100 bands on a 3×3×1 mesh, and are amplified 10000 times. These are VASP's rows round the strongest, with the energy in eV on its own scale and ε₂ along xx, yy and zz, cut of the off-diagonal columns, which aren't used:

```
    514.333794021680      0.002021203621      0.008035536878      0.000001265872
    514.355273730925      0.016033733693      0.063757121761      0.000010023957
    514.376753440170      0.088852761594      0.353385681173      0.000055451576
    514.398233149414      0.343715255539      1.367271885168      0.000214142189
    514.419712858659      0.927417082713      3.689801339097      0.000576855171
    514.441192567904      1.744025290931      6.939788911504      0.001083088895
    514.462672277149      2.284002759064      9.089703780736      0.001416317218
    514.484151986393      2.081585714226      8.285171470924      0.001288973045
    514.505631695638      1.319360017503      5.251938440674      0.000815887945
    514.527111404883      0.581238461054      2.313957330351      0.000358979421
    514.548591114128      0.177890044014      0.708261282004      0.000109734499
    514.570070823372      0.037806941537      0.150539671167      0.000023295157
    514.591550532617      0.005577757409      0.022211290163      0.000003433053
```

In the strongest row the mean of xx, yy and zz is 3.79, so before any further broadening σ = 514.5 eV × (3.79/10000) × 2770 Å³/(ħc = 1973.3 eV Å) = 27.4 Mb, as 1 Å² is 100 Mb. The table's scale differs from the bands' by a constant, and on theirs that row is at -0.24 eV.

With the PAW file's arbitrary constant, the hole changes the energy by (-1587.209) − (-1461.845) = -125.364 eV, and the lowest empty level is at -0.248 eV. So on the scale with that constant, which isn't the photon's energy, the transitions begin at -125.612 eV. This site stands for O11.

A hole in K3's 1s shell, on a 2×2×1 mesh. The settings with the hole are below, and then the last cycles without it and with it.

```
ENCUT = 450
LREAL = Auto
NBANDS = 555
ISMEAR = 0
SIGMA = 0.03
NELECT = 1058.0
METAGGA = R2SCAN
ICORELEVEL = 2
CLNT = 2
CLN = 1
CLL = 0
CLZ = 1

       N       E                     dE             d eps       ncg     rms          rms(c)
DAV:   7    -0.146434743091E+04   -0.54244E-03   -0.69681E-04  3435   0.655E-02    0.428E-02
DAV:   8    -0.146434742698E+04    0.39321E-05   -0.22366E-04  2445   0.435E-02
   1 F= -.14643474E+04 E0= -.14643474E+04  d E =-.437450E-11
the core state eigenenergies are
  97-  1s  -3554.5378  2s   -359.0503  2p   -286.0035

       N       E                     dE             d eps       ncg     rms          rms(c)
DAV:  22    -0.147994784915E+04    0.25243E-03   -0.79208E-04  4305   0.720E-02    0.573E-02
DAV:  23    -0.147994778489E+04    0.64259E-04   -0.42778E-04  3375   0.484E-02
   1 F= -.14799478E+04 E0= -.14799478E+04  d E =-.348648E-32
```

The transitions use 2100 bands on a 3×3×1 mesh, and are amplified 500000 times. These are VASP's rows round the strongest, with the energy in eV on its own scale and ε₂ along xx, yy and zz, cut of the off-diagonal columns, which aren't used:

```
   3529.062101053160      0.000059181997      0.000358041093      0.000109734466
   3529.086766023876      0.000703156927      0.004176462922      0.001296564061
   3529.111430994592      0.005219107974      0.030237383507      0.009556164979
   3529.136095965308      0.024348275496      0.136440261288      0.044183890139
   3529.160760936024      0.071943271638      0.385944175913      0.129128881539
   3529.185425906740      0.135948521268      0.689858024479      0.241487457506
   3529.210090877455      0.167252287503      0.788999933815      0.299553248702
   3529.234755848171      0.143237382618      0.596412774988      0.286976401306
   3529.259420818887      0.112240650777      0.339692078829      0.313251636387
   3529.284085789603      0.124252894209      0.210368326103      0.426350783442
   3529.308750760319      0.165721200238      0.166829036756      0.498521305876
   3529.333415731035      0.188848596308      0.119738354530      0.430788473754
   3529.358080701751      0.167450107607      0.067266142759      0.290670406795
```

In the strongest row the mean of xx, yy and zz is 0.419, so before any further broadening σ = 3529.2 eV × (0.419/500000) × 2770 Å³/(ħc = 1973.3 eV Å) = 0.415 Mb, as 1 Å² is 100 Mb. The table's scale differs from the bands' by a constant, and on theirs that row is at 5.00 eV.

With the PAW file's arbitrary constant, the hole changes the energy by (-1479.948) − (-1464.347) = -15.600 eV, and the lowest empty level is at 1.941 eV. So on the scale with that constant, which isn't the photon's energy, the transitions begin at -13.659 eV. This site stands for K1, K2, K3.

A hole in K6's 1s shell, on a 2×2×1 mesh. The settings with the hole are below, and then the last cycles without it and with it.

```
ENCUT = 450
LREAL = Auto
NBANDS = 555
ISMEAR = 0
SIGMA = 0.03
NELECT = 1058.0
METAGGA = R2SCAN
ICORELEVEL = 2
CLNT = 2
CLN = 1
CLL = 0
CLZ = 1

       N       E                     dE             d eps       ncg     rms          rms(c)
DAV:   7    -0.146436924718E+04   -0.61843E-03   -0.97919E-04  3855   0.696E-02    0.517E-02
DAV:   8    -0.146436922752E+04    0.19663E-04   -0.26313E-04  2490   0.458E-02
   1 F= -.14643692E+04 E0= -.14643692E+04  d E =-.414206E-30
the core state eigenenergies are
  97-  1s  -3553.8583  2s   -358.3876  2p   -285.3390

       N       E                     dE             d eps       ncg     rms          rms(c)
DAV:  22    -0.148068519367E+04    0.40570E-03   -0.14193E-03  4650   0.125E-01    0.848E-02
DAV:  23    -0.148068513894E+04    0.54728E-04   -0.89039E-04  4005   0.113E-01
   1 F= -.14806851E+04 E0= -.14806851E+04  d E =-.343536E-13
```

The transitions use 2100 bands on a 3×3×1 mesh, and are amplified 500000 times. These are VASP's rows round the strongest, with the energy in eV on its own scale and ε₂ along xx, yy and zz, cut of the off-diagonal columns, which aren't used:

```
   3535.361276660682      0.079729643198      0.179806257562      0.188870201146
   3535.385898851961      0.088574012414      0.187440315801      0.179828881161
   3535.410521043240      0.087241309671      0.194315129330      0.194752703507
   3535.435143234519      0.077354707300      0.198128381802      0.236251866639
   3535.459765425798      0.070452208564      0.204826465830      0.289439495521
   3535.484387617078      0.071751626041      0.215505933251      0.326247234551
   3535.509009808356      0.077895754688      0.228912391765      0.327179671206
   3535.533631999636      0.084388083505      0.238379410750      0.293189722439
   3535.558254190915      0.089073546681      0.226168105345      0.239424650408
   3535.582876382194      0.091972611187      0.189773556512      0.193848462947
   3535.607498573473      0.094607687558      0.154308232941      0.178613670649
   3535.632120764752      0.099878995131      0.138835543407      0.183629616483
   3535.656742956031      0.110642475927      0.140864938388      0.184000756415
```

In the strongest row the mean of xx, yy and zz is 0.211, so before any further broadening σ = 3535.5 eV × (0.211/500000) × 2770 Å³/(ħc = 1973.3 eV Å) = 0.21 Mb, as 1 Å² is 100 Mb. The table's scale differs from the bands' by a constant, and on theirs that row is at 11.30 eV.

With the PAW file's arbitrary constant, the hole changes the energy by (-1480.685) − (-1464.369) = -16.316 eV, and the lowest empty level is at 2.015 eV. So on the scale with that constant, which isn't the photon's energy, the transitions begin at -14.301 eV. This site stands for K4, K5, K6.

A hole in Se1's 1s shell, on a 2×2×1 mesh. The settings with the hole are below, and then the last cycles without it and with it.

```
ENCUT = 450
LREAL = Auto
NBANDS = 554
ISMEAR = 0
SIGMA = 0.03
METAGGA = R2SCAN
ICORELEVEL = 2
CLNT = 3
CLN = 1
CLL = 0
CLZ = 1
NELECT = 1056.0

       N       E                     dE             d eps       ncg     rms          rms(c)
DAV:   7    -0.146184688932E+04   -0.32252E-03   -0.37378E-04  2820   0.287E-02    0.257E-02
DAV:   8    -0.146184691746E+04   -0.28144E-04   -0.12892E-04  2400   0.211E-02
   1 F= -.14618469E+04 E0= -.14618469E+04  d E =-.312968E-15
the core state eigenenergies are
 145-  1s -12576.3119  2s  -1630.0662  2p  -1437.9690  3s   -222.5710  3p   -161.2622
       3d    -59.4732

       N       E                     dE             d eps       ncg     rms          rms(c)
DAV:  18    -0.114931780874E+04    0.11862E-03   -0.20712E-03  4545   0.798E-02    0.501E-02
DAV:  19    -0.114931768328E+04    0.12546E-03   -0.41277E-04  3225   0.429E-02
   1 F= -.11493177E+04 E0= -.11493177E+04  d E =-.229409E-28
```

The transitions use 2100 bands on a 3×3×1 mesh, and are amplified 6e+06 times. These are VASP's rows round the strongest, with the energy in eV on its own scale and ε₂ along xx, yy and zz, cut of the off-diagonal columns, which aren't used:

```
  12504.771383343410      0.003505542476      9.231954094936      0.042837058295
  12504.795849846516      0.007282032928     16.473056895825      0.096137082794
  12504.820316349622      0.015808858247     18.304073692685      0.293995819872
  12504.844782852728      0.056920586126     12.666214672588      1.357026617457
  12504.869249355834      0.200064326710      5.471944843778      5.019289940769
  12504.893715858940      0.471154077169      1.511139084872     11.934099435582
  12504.918182362046      0.695361347966      0.319367452841     17.685710060542
  12504.942648865152      0.638028173528      0.095559294368     16.277200913974
  12504.967115368258      0.367283072978      0.041980720562      9.300058870717
  12504.991581871363      0.181247262030      0.014475098962      3.300397605331
  12505.016048374469      0.463605845447      0.003613629084      0.743329326124
  12505.040514877575      2.243982029521      0.002757368537      0.187749169613
  12505.064981380681      7.185456205814      0.007612019562      0.292340869036
```

In the strongest row the mean of xx, yy and zz is 6.23, so before any further broadening σ = 12504.9 eV × (6.23/6e+06) × 2770 Å³/(ħc = 1973.3 eV Å) = 1.82 Mb, as 1 Å² is 100 Mb. The table's scale differs from the bands' by a constant, and on theirs that row is at 1.38 eV.

With the PAW file's arbitrary constant, the hole changes the energy by (-1149.318) − (-1461.847) = 312.529 eV, and the lowest empty level is at -0.924 eV. So on the scale with that constant, which isn't the photon's energy, the transitions begin at 311.605 eV. This site stands for Se1.

A hole in Se2's 1s shell, on a 2×2×1 mesh. The settings with the hole are below, and then the last cycles without it and with it.

```
ENCUT = 450
LREAL = Auto
NBANDS = 554
ISMEAR = 0
SIGMA = 0.03
METAGGA = R2SCAN
ICORELEVEL = 2
CLNT = 3
CLN = 1
CLL = 0
CLZ = 1
NELECT = 1056.0

       N       E                     dE             d eps       ncg     rms          rms(c)
DAV:   7    -0.146184684848E+04   -0.32180E-03   -0.37382E-04  2820   0.286E-02    0.256E-02
DAV:   8    -0.146184687596E+04   -0.27480E-04   -0.12583E-04  2400   0.209E-02
   1 F= -.14618469E+04 E0= -.14618469E+04  d E =-.289812E-15
the core state eigenenergies are
 145-  1s -12576.3211  2s  -1630.0728  2p  -1437.9761  3s   -222.5688  3p   -161.2598
       3d    -59.4700

       N       E                     dE             d eps       ncg     rms          rms(c)
DAV:  15    -0.114931031820E+04   -0.13429E-03   -0.22762E-03  4485   0.630E-02    0.149E-01
DAV:  16    -0.114931022547E+04    0.92734E-04   -0.68660E-05  2580   0.178E-02
   1 F= -.11493102E+04 E0= -.11493102E+04  d E =-.954136E-29
```

The transitions use 2100 bands on a 3×3×1 mesh, and are amplified 6e+06 times. These are VASP's rows round the strongest, with the energy in eV on its own scale and ε₂ along xx, yy and zz, cut of the off-diagonal columns, which aren't used:

```
  12504.787147395678      0.340674267922     14.700541705903      3.172132651623
  12504.811613250409      0.324830200053     13.862500230788      3.013138600525
  12504.836079105140      0.234883979594      8.173900842013      1.950086472531
  12504.860544959871      0.345110281164      3.275253106822      1.763245173066
  12504.885010814600      1.004786546545      1.809422886166      4.160582554254
  12504.909476669331      2.193884361419      2.624494273905      8.931124448243
  12504.933942524061      3.014860769314      3.493579179554     12.277883422254
  12504.958408378790      2.581852171834      2.980740641852     10.501476660194
  12504.982874233521      1.456615092492      1.582366221780      5.594819654320
  12505.007340088252      1.106563632141      0.523970407369      1.979015407597
  12505.031805942983      3.011523552710      0.118664605369      1.004467308768
  12505.056271797712      8.080985069139      0.046958345123      1.785898162295
  12505.080737652443     13.877243563609      0.058735865363      2.994903046517
```

In the strongest row the mean of xx, yy and zz is 6.26, so before any further broadening σ = 12504.9 eV × (6.26/6e+06) × 2770 Å³/(ħc = 1973.3 eV Å) = 1.83 Mb, as 1 Å² is 100 Mb. The table's scale differs from the bands' by a constant, and on theirs that row is at 1.39 eV.

With the PAW file's arbitrary constant, the hole changes the energy by (-1149.310) − (-1461.847) = 312.537 eV, and the lowest empty level is at -0.946 eV. So on the scale with that constant, which isn't the photon's energy, the transitions begin at 311.591 eV. This site stands for Se2, Se3.

### Ag2Se, a competing phase

Within 0.02 Å its space group is P212121, and its cell of 12 atoms has these vectors in Å, which fix x, y and z: a₁ = (4.4556, 0.0000, 0.0000); a₂ = (0.0000, 7.0376, 0.0000); a₃ = (0.0000, 0.0000, 7.5233). Each atom's number in VASP's tables for this cell (a supercell has its own), its site and its fractional coordinates are:

(This output is printed above, under “Field gradients at the nuclei of K3AgSe2O6, polymorph F2”.)

(This table is printed above, under “Field gradients at the nuclei of K3AgSe2O6, polymorph F2”.)

Its holes are made in a supercell of 48 atoms, in which a hole's images lie at least 10.3 Å away. It has no gap, so the electron stays in the cell, at the Fermi level.

A hole in Se1's 1s shell, on a 4×4×4 mesh. The settings with the hole are below, and then the last cycles without it and with it.

```
ENCUT = 450
LREAL = Auto
NBANDS = 246
ISMEAR = 0
SIGMA = 0.1
METAGGA = R2SCAN
ICORELEVEL = 2
CLNT = 1
CLN = 1
CLL = 0
CLZ = 1
NELECT = 449.0

       N       E                     dE             d eps       ncg     rms          rms(c)
DAV:   6    -0.918525757194E+03    0.32966E-03   -0.37123E-03 19270   0.829E-02    0.398E-02
DAV:   7    -0.918525779528E+03   -0.22333E-04   -0.78943E-05 11550   0.219E-02
   1 F= -.91852578E+03 E0= -.91852395E+03  d E =-.366027E-02
the core state eigenenergies are
   1-  1s -12566.8082  2s  -1620.8011  2p  -1428.7034  3s   -212.7690  3p   -151.4563
       3d    -49.7038

       N       E                     dE             d eps       ncg     rms          rms(c)
DAV:  10    -0.611122281986E+03   -0.17607E-03   -0.17565E-03 18760   0.155E-01    0.409E-02
DAV:  11    -0.611122279737E+03    0.22486E-05   -0.11092E-04 12710   0.258E-02
   1 F= -.61112228E+03 E0= -.61111834E+03  d E =-.788613E-02
```

The transitions use 780 bands on a 4×4×4 mesh, and are amplified 6e+06 times. These are VASP's rows round the strongest, with the energy in eV on its own scale and ε₂ along xx, yy and zz, cut of the off-diagonal columns, which aren't used:

```
  12512.094763909879      0.168596075133      0.262248943773      0.240354144096
  12512.118990904990      0.253623248450      0.273613939626      0.227086286916
  12512.143217900100      0.418807734340      0.360696350049      0.258826126132
  12512.167444895211      0.579909897911      0.473210043496      0.331221564544
  12512.191671890323      0.697019389927      0.564608368476      0.407299400315
  12512.215898885433      0.812818100791      0.625339653853      0.457457863611
  12512.240125880544      0.917985305757      0.627786504133      0.464967829057
  12512.264352875656      0.932380019878      0.563615785734      0.427330613953
  12512.288579870767      0.857953499771      0.510856444139      0.377532422624
  12512.312806865877      0.786152541406      0.548735231589      0.358253388052
  12512.337033860988      0.743858267036      0.643194217217      0.364968069064
  12512.361260856100      0.683452268841      0.688770341461      0.362090801246
  12512.385487851210      0.609279457767      0.638198723527      0.343327481337
```

In the strongest row the mean of xx, yy and zz is 0.67, so before any further broadening σ = 12512.2 eV × (0.67/6e+06) × 944 Å³/(ħc = 1973.3 eV Å) = 0.0668 Mb, as 1 Å² is 100 Mb. The table's scale differs from the bands' by a constant, and on theirs that row is at 8.70 eV.

With the PAW file's arbitrary constant, the hole changes the energy by (-611.118) − (-918.524) = 307.406 eV, and the lowest empty level is at 6.973 eV, with the Fermi level at 6.927. So on the scale with that constant, which isn't the photon's energy, the transitions begin at 307.452 eV. This site stands for Se1.

A hole in Ag1's 1s shell, on a 4×4×4 mesh. The settings with the hole are below, and then the last cycles without it and with it.

```
ENCUT = 450
LREAL = Auto
NBANDS = 250
ISMEAR = 0
SIGMA = 0.1
NELECT = 457.0
METAGGA = R2SCAN
ICORELEVEL = 2
CLNT = 2
CLN = 1
CLL = 0
CLZ = 1

       N       E                     dE             d eps       ncg     rms          rms(c)
DAV:   8    -0.916394313730E+03    0.60865E-04   -0.18678E-04 15650   0.228E-01    0.291E-02
DAV:   9    -0.916394307914E+03    0.58164E-05   -0.89158E-05 10990   0.893E-02
   1 F= -.91639431E+03 E0= -.91639248E+03  d E =-.365980E-02
the core state eigenenergies are
  17-  1s -25425.6433  2s  -3759.1263  2p  -3376.7904  3s   -691.9096  3p   -565.0777
       3d   -365.0141

       N       E                     dE             d eps       ncg     rms          rms(c)
DAV:  10    -0.901477788019E+03   -0.37613E-05   -0.86984E-04 21570   0.758E-02    0.587E-02
DAV:  11    -0.901477790057E+03   -0.20383E-05   -0.99431E-05 12090   0.305E-02
   1 F= -.90147779E+03 E0= -.90147319E+03  d E =-.919889E-02
```

The transitions use 780 bands on a 4×4×4 mesh, and are amplified 2e+07 times. These are VASP's rows round the strongest, with the energy in eV on its own scale and ε₂ along xx, yy and zz, cut of the off-diagonal columns, which aren't used:

```
  25334.650631594963      0.141796766691      0.126650318130      0.098233374807
  25334.676186369084      0.125641464328      0.124519334198      0.071663358582
  25334.701741143206      0.147151415011      0.149183665249      0.069483550843
  25334.727295917328      0.194340372581      0.204627644441      0.094101918816
  25334.752850691450      0.241863115458      0.295258407705      0.137733626248
  25334.778405465571      0.274288367287      0.390351292834      0.179599658479
  25334.803960239693      0.287069176579      0.423627554725      0.199895923263
  25334.829515013815      0.278961637387      0.379657579956      0.208385168164
  25334.855069787936      0.255921350540      0.309000244699      0.220198730100
  25334.880624562058      0.228944632431      0.248062436453      0.221214901080
  25334.906179336176      0.206722136036      0.198005925624      0.196911738455
  25334.931734110298      0.181635212638      0.158604773149      0.153837846549
  25334.957288884420      0.145755219520      0.135578607934      0.110639997502
```

In the strongest row the mean of xx, yy and zz is 0.304, so before any further broadening σ = 25334.8 eV × (0.304/2e+07) × 944 Å³/(ħc = 1973.3 eV Å) = 0.0184 Mb, as 1 Å² is 100 Mb. The table's scale differs from the bands' by a constant, and on theirs that row is at 13.08 eV.

With the PAW file's arbitrary constant, the hole changes the energy by (-901.473) − (-916.392) = 14.919 eV, and the lowest empty level is at 7.004 eV, with the Fermi level at 6.957. So on the scale with that constant, which isn't the photon's energy, the transitions begin at 14.967 eV. This site stands for Ag1.

A hole in Ag2's 1s shell, on a 4×4×4 mesh. The settings with the hole are below, and then the last cycles without it and with it.

```
ENCUT = 450
LREAL = Auto
NBANDS = 250
ISMEAR = 0
SIGMA = 0.1
NELECT = 457.0
METAGGA = R2SCAN
ICORELEVEL = 2
CLNT = 2
CLN = 1
CLL = 0
CLZ = 1

       N       E                     dE             d eps       ncg     rms          rms(c)
DAV:   8    -0.916394416292E+03    0.74675E-04   -0.25363E-04 18710   0.246E-01    0.336E-02
DAV:   9    -0.916394409403E+03    0.68893E-05   -0.10710E-04 11760   0.999E-02
   1 F= -.91639441E+03 E0= -.91639258E+03  d E =-.365872E-02
the core state eigenenergies are
  17-  1s -25425.6526  2s  -3759.1407  2p  -3376.8045  3s   -691.9247  3p   -565.0929
       3d   -365.0295

       N       E                     dE             d eps       ncg     rms          rms(c)
DAV:  10    -0.901490526140E+03   -0.25570E-04   -0.75070E-04 21600   0.699E-02    0.558E-02
DAV:  11    -0.901490527843E+03   -0.17031E-05   -0.85806E-05 11870   0.288E-02
   1 F= -.90149053E+03 E0= -.90148623E+03  d E =-.858634E-02
```

The transitions use 780 bands on a 4×4×4 mesh, and are amplified 2e+07 times. These are VASP's rows round the strongest, with the energy in eV on its own scale and ε₂ along xx, yy and zz, cut of the off-diagonal columns, which aren't used:

```
  25335.157201677721      0.185627419562      0.198383060950      0.159086243548
  25335.182756149876      0.163323844186      0.185439070413      0.177647780984
  25335.208310622034      0.156680463967      0.183736869353      0.187098682902
  25335.233865094193      0.169673502107      0.215486525780      0.197942504242
  25335.259419566348      0.203856544558      0.280920162013      0.218688138610
  25335.284974038506      0.238834809542      0.338819661464      0.235499658831
  25335.310528510665      0.251174132064      0.341546073607      0.236760191995
  25335.336082982820      0.243780692641      0.285496649204      0.223660760158
  25335.361637454978      0.238568356792      0.209899555955      0.201698460972
  25335.387191927137      0.247275473538      0.159917361175      0.188745397458
  25335.412746399292      0.260317902214      0.157769739094      0.207308044932
  25335.438300871450      0.268631941112      0.194343287079      0.256979395224
  25335.463855343609      0.263854905326      0.239495568020      0.301312481982
```

In the strongest row the mean of xx, yy and zz is 0.276, so before any further broadening σ = 25335.3 eV × (0.276/2e+07) × 944 Å³/(ħc = 1973.3 eV Å) = 0.0167 Mb, as 1 Å² is 100 Mb. The table's scale differs from the bands' by a constant, and on theirs that row is at 13.59 eV.

With the PAW file's arbitrary constant, the hole changes the energy by (-901.486) − (-916.393) = 14.906 eV, and the lowest empty level is at 7.018 eV, with the Fermi level at 6.972. So on the scale with that constant, which isn't the photon's energy, the transitions begin at 14.953 eV. This site stands for Ag2.

### The spectra

Each is the mean over directions and sites, broadened by a Gaussian of 0.7 eV and a Lorentzian of 0.4 eV. Energies are counted from where the reference's curve first reaches half its greatest height. Two crystals' maxima need not be the same features. So the reference's whole curve is moved, in steps of 0.01 eV up to 4 either way, and scaled, until it fits the other best by least squares, leaving out the last 4 eV. The misfit is the root mean square of what is left, as a share of the curve's own, and the shift is given only where that is under 15%. Transitions are kept up to 20 eV above the lowest empty level, or until bands run out, so an edge with weak low states ends soon after its main peak. A charged cell's images would raise a tightly bound final state by their energy and lower a free one by as much, so they aren't corrected for. The error bar is the largest of the difference between two crystals' image energies, the fit's own uncertainty, taken as half the range of shifts whose misfit is within a tenth of the best, and the spectra's step of 0.05 eV. In F2-1 these sites' edges stand in for their element's other sites: O1, O5, O7, O8, O10, O12 and O18 (of 18 sites); K3, K4, K5, K6, K7 and K8 (of 9 sites); Se3, Se4 and Se6 (of 6 sites).

#### O

The curves' zero, the half height of K2SeO4's, lies at -126.08 eV on the scale with the file's constant. The cross-sections are in Mb per atom.

| Energy (eV) | K3AgSe2O6 (F2) | K2SeO4 |
| --- | --- | --- |
| -2.55 | 0.0136 | 0.018 |
| -2.30 | 0.0159 | 0.0219 |
| -2.05 | 0.0186 | 0.028 |
| -1.80 | 0.022 | 0.0363 |
| -1.55 | 0.0263 | 0.0467 |
| -1.30 | 0.0319 | 0.0612 |
| -1.05 | 0.0397 | 0.084 |
| -0.80 | 0.0507 | 0.125 |
| -0.55 | 0.0676 | 0.213 |
| -0.30 | 0.0966 | 0.43 |
| -0.05 | 0.155 | 0.922 |
| +0.20 | 0.293 | 1.66 |
| +0.45 | 0.595 | 2.12 |
| +0.70 | 1.07 | 1.79 |
| +0.95 | 1.48 | 1.06 |
| +1.20 | 1.54 | 0.513 |
| +1.45 | 1.37 | 0.263 |
| +1.70 | 1.18 | 0.169 |
| +1.95 | 1.06 | 0.136 |
| +2.20 | 1 | 0.131 |
| +2.45 | 0.957 | 0.15 |
| +2.70 | 0.847 | 0.208 |
| +2.95 | 0.71 | 0.343 |
| +3.20 | 0.625 | 0.623 |
| +3.45 | 0.594 | 1.11 |
| +3.70 | 0.571 | 1.67 |
| +3.95 | 0.534 | 1.98 |
| +4.20 | 0.497 | 1.76 |
| +4.45 | 0.473 | 1.2 |
| +4.70 | 0.461 | 0.701 |
| +4.95 | 0.455 | 0.459 |
| +5.20 | 0.456 | 0.422 |
| +5.45 | 0.474 | 0.45 |
| +5.70 | 0.516 | 0.469 |
| +5.95 | 0.578 | 0.5 |
| +6.20 | 0.646 | 0.554 |
| +6.45 | 0.708 | 0.599 |
| +6.70 | 0.75 | 0.627 |
| +6.95 | 0.766 | 0.648 |
| +7.20 | 0.757 | 0.663 |
| +7.45 | 0.726 | 0.673 |
| +7.70 | 0.676 | 0.672 |
| +7.95 | 0.623 | 0.657 |
| +8.20 | 0.585 | 0.624 |
| +8.45 | 0.567 | 0.584 |
| +8.70 | 0.559 | 0.543 |
| +8.95 | 0.555 | 0.505 |
| +9.20 | 0.556 | 0.487 |
| +9.45 | 0.558 | 0.496 |
| +9.70 | 0.552 | 0.523 |
| +9.95 | 0.531 | 0.536 |
| +10.20 | 0.499 | 0.519 |
| +10.45 | 0.465 | 0.472 |
| +10.70 | 0.432 | 0.409 |
| +10.95 | 0.401 | 0.349 |
| +11.20 | 0.377 | 0.306 |
| +11.45 | 0.363 | 0.288 |
| +11.70 | 0.36 | 0.292 |
| +11.95 | 0.363 | 0.307 |
| +12.20 | 0.37 | 0.327 |
| +12.45 | 0.378 | 0.35 |
| +12.70 | 0.39 | 0.369 |
| +12.95 | 0.403 | 0.38 |
| +13.20 | 0.416 | 0.392 |
| +13.45 | 0.425 | 0.405 |
| +13.70 | 0.429 | 0.41 |
| +13.95 | 0.431 | 0.399 |
| +14.20 | 0.432 | 0.378 |
| +14.45 | 0.435 | 0.357 |
| +14.70 | 0.439 | 0.342 |
| +14.95 | 0.444 | 0.332 |
| +15.20 | 0.446 | 0.324 |
| +15.45 | 0.442 | 0.313 |
| +15.70 | 0.435 | 0.301 |
| +15.95 | 0.428 | 0.287 |
| +16.20 | 0.422 | 0.274 |
| +16.45 | 0.415 | 0.263 |
| +16.70 | 0.407 | 0.258 |
| +16.95 | 0.395 | 0.259 |
| +17.20 | 0.381 | 0.269 |
| +17.45 | 0.369 | 0.292 |
| +17.70 | 0.361 | 0.327 |
| +17.95 | 0.358 | 0.364 |
| +18.20 | 0.355 | 0.392 |
| +18.45 | 0.351 | 0.401 |
| +18.70 | 0.348 | 0.399 |
| +18.95 | 0.348 | 0.397 |
| +19.20 | 0.353 | 0.399 |
| +19.45 | 0.358 |  |
| +19.70 | 0.361 |  |

#### K

The curves' zero, the half height of K2SeO4's, lies at -10.87 eV on the scale with the file's constant. The cross-sections are in Mb per atom.

| Energy (eV) | K3AgSe2O6 (F2) | K2SeO4 |
| --- | --- | --- |
| -6.75 | 0.000141 | 0 |
| -6.50 | 0.000171 | 0 |
| -6.25 | 0.000209 | 0.000158 |
| -6.00 | 0.000262 | 0.000206 |
| -5.75 | 0.000322 | 0.000272 |
| -5.50 | 0.000392 | 0.000365 |
| -5.25 | 0.000478 | 0.000449 |
| -5.00 | 0.000587 | 0.00055 |
| -4.75 | 0.000737 | 0.00068 |
| -4.50 | 0.000943 | 0.00085 |
| -4.25 | 0.00125 | 0.00109 |
| -4.00 | 0.00176 | 0.00144 |
| -3.75 | 0.00266 | 0.00204 |
| -3.50 | 0.00417 | 0.0032 |
| -3.25 | 0.00643 | 0.00549 |
| -3.00 | 0.0095 | 0.00921 |
| -2.75 | 0.0134 | 0.0134 |
| -2.50 | 0.0178 | 0.0164 |
| -2.25 | 0.0217 | 0.018 |
| -2.00 | 0.0244 | 0.0185 |
| -1.75 | 0.0256 | 0.0173 |
| -1.50 | 0.0258 | 0.0154 |
| -1.25 | 0.0263 | 0.0154 |
| -1.00 | 0.0281 | 0.0192 |
| -0.75 | 0.0319 | 0.0285 |
| -0.50 | 0.0376 | 0.0416 |
| -0.25 | 0.0436 | 0.0554 |
| +0.00 | 0.0479 | 0.0676 |
| +0.25 | 0.051 | 0.0751 |
| +0.50 | 0.0552 | 0.0752 |
| +0.75 | 0.062 | 0.0728 |
| +1.00 | 0.0709 | 0.0742 |
| +1.25 | 0.0798 | 0.0793 |
| +1.50 | 0.0863 | 0.0842 |
| +1.75 | 0.0899 | 0.0866 |
| +2.00 | 0.0908 | 0.0869 |
| +2.25 | 0.0899 | 0.0866 |
| +2.50 | 0.0878 | 0.0857 |
| +2.75 | 0.0849 | 0.0835 |
| +3.00 | 0.0814 | 0.0799 |
| +3.25 | 0.0777 | 0.0749 |
| +3.50 | 0.0743 | 0.0698 |
| +3.75 | 0.0711 | 0.0666 |
| +4.00 | 0.0686 | 0.0659 |
| +4.25 | 0.0671 | 0.0669 |
| +4.50 | 0.0664 | 0.0692 |
| +4.75 | 0.0659 | 0.0729 |
| +5.00 | 0.0653 | 0.0788 |
| +5.25 | 0.0648 | 0.0877 |
| +5.50 | 0.0652 | 0.0985 |
| +5.75 | 0.0668 | 0.109 |
| +6.00 | 0.0694 | 0.116 |
| +6.25 | 0.0725 | 0.123 |
| +6.50 | 0.0763 | 0.13 |
| +6.75 | 0.0807 | 0.131 |
| +7.00 | 0.0854 | 0.126 |
| +7.25 | 0.0894 | 0.113 |
| +7.50 | 0.0918 | 0.0985 |
| +7.75 | 0.0924 | 0.0855 |
| +8.00 | 0.0915 | 0.0762 |
| +8.25 | 0.0903 | 0.0702 |
| +8.50 | 0.0893 | 0.0659 |
| +8.75 | 0.0881 | 0.0623 |
| +9.00 | 0.0857 | 0.0593 |
| +9.25 | 0.0829 | 0.0569 |
| +9.50 | 0.0806 | 0.0547 |
| +9.75 | 0.079 | 0.053 |
| +10.00 | 0.0774 | 0.0517 |
| +10.25 | 0.0757 | 0.0503 |
| +10.50 | 0.0736 | 0.0486 |
| +10.75 | 0.0712 | 0.0472 |
| +11.00 | 0.0687 | 0.0465 |
| +11.25 | 0.0664 | 0.0463 |
| +11.50 | 0.0648 | 0.0464 |
| +11.75 | 0.0633 | 0.0465 |
| +12.00 | 0.0617 | 0.0459 |
| +12.25 | 0.0601 | 0.0446 |
| +12.50 | 0.059 | 0.0434 |
| +12.75 | 0.058 | 0.0428 |
| +13.00 | 0.0565 | 0.0425 |
| +13.25 | 0.0545 | 0.042 |
| +13.50 | 0.052 | 0.0418 |
| +13.75 | 0.0495 | 0.0424 |
| +14.00 | 0.0472 | 0.0436 |
| +14.25 | 0.0457 | 0.0447 |
| +14.50 | 0.0448 | 0.0449 |
| +14.75 | 0.0445 | 0.0442 |
| +15.00 | 0.0441 | 0.043 |
| +15.25 |  | 0.0415 |

#### Se

The curves' zero, the half height of K2SeO4's, lies at 313.45 eV on the scale with the file's constant. The cross-sections are in Mb per atom.

| Energy (eV) | K3AgSe2O6 (F2) | K2SeO4 | Ag2Se |
| --- | --- | --- | --- |
| -9.00 | 0 | 0 | 0.000355 |
| -8.75 | 0 | 0 | 0.00042 |
| -8.50 | 0 | 0 | 0.000495 |
| -8.25 | 0 | 0 | 0.000585 |
| -8.00 | 0 | 0 | 0.000699 |
| -7.75 | 0 | 0 | 0.000858 |
| -7.50 | 0.000405 | 0 | 0.00109 |
| -7.25 | 0.000532 | 0 | 0.00147 |
| -7.00 | 0.000612 | 0 | 0.00209 |
| -6.75 | 0.000719 | 0 | 0.00304 |
| -6.50 | 0.000886 | 0 | 0.00451 |
| -6.25 | 0.00101 | 0 | 0.00692 |
| -6.00 | 0.00113 | 0 | 0.0108 |
| -5.75 | 0.00128 | 0 | 0.0163 |
| -5.50 | 0.00146 | 0 | 0.0225 |
| -5.25 | 0.00169 | 0.000825 | 0.0281 |
| -5.00 | 0.00196 | 0.00103 | 0.0324 |
| -4.75 | 0.0023 | 0.00117 | 0.036 |
| -4.50 | 0.00274 | 0.0013 | 0.0394 |
| -4.25 | 0.00332 | 0.00144 | 0.0416 |
| -4.00 | 0.0041 | 0.00161 | 0.0413 |
| -3.75 | 0.0052 | 0.00181 | 0.039 |
| -3.50 | 0.00684 | 0.00205 | 0.0359 |
| -3.25 | 0.0095 | 0.00235 | 0.033 |
| -3.00 | 0.0144 | 0.00271 | 0.0306 |
| -2.75 | 0.0251 | 0.00317 | 0.0283 |
| -2.50 | 0.0506 | 0.00378 | 0.0259 |
| -2.25 | 0.103 | 0.00459 | 0.0244 |
| -2.00 | 0.173 | 0.00566 | 0.0244 |
| -1.75 | 0.218 | 0.00703 | 0.0247 |
| -1.50 | 0.199 | 0.00892 | 0.0242 |
| -1.25 | 0.147 | 0.0119 | 0.0229 |
| -1.00 | 0.113 | 0.0169 | 0.0214 |
| -0.75 | 0.0981 | 0.0266 | 0.0201 |
| -0.50 | 0.076 | 0.0488 | 0.0189 |
| -0.25 | 0.049 | 0.103 | 0.0183 |
| +0.00 | 0.0322 | 0.21 | 0.0186 |
| +0.25 | 0.0268 | 0.342 | 0.0193 |
| +0.50 | 0.0261 | 0.399 | 0.0198 |
| +0.75 | 0.0267 | 0.324 | 0.0197 |
| +1.00 | 0.0281 | 0.191 | 0.0192 |
| +1.25 | 0.0292 | 0.0926 | 0.0186 |
| +1.50 | 0.0294 | 0.0452 | 0.0184 |
| +1.75 | 0.0288 | 0.0259 | 0.0186 |
| +2.00 | 0.0275 | 0.0176 | 0.0187 |
| +2.25 | 0.0255 | 0.0132 | 0.0184 |
| +2.50 | 0.0236 | 0.0103 | 0.0181 |
| +2.75 | 0.0224 | 0.00818 | 0.0185 |
| +3.00 | 0.0219 | 0.00673 | 0.0195 |
| +3.25 | 0.0217 | 0.00587 | 0.0205 |
| +3.50 | 0.0216 | 0.00558 | 0.0209 |
| +3.75 | 0.0221 | 0.0059 | 0.0208 |
| +4.00 | 0.0231 | 0.00706 | 0.0206 |
| +4.25 | 0.0246 | 0.00955 | 0.0206 |
| +4.50 | 0.0265 | 0.0132 | 0.021 |
| +4.75 | 0.0286 | 0.0167 | 0.0218 |
| +5.00 | 0.0297 | 0.0185 | 0.023 |
| +5.25 | 0.0289 | 0.0187 | 0.0239 |
| +5.50 | 0.0266 | 0.0187 | 0.0242 |
| +5.75 | 0.024 | 0.0196 | 0.0236 |
| +6.00 | 0.0217 | 0.0208 | 0.0224 |
| +6.25 | 0.0199 | 0.0217 | 0.0209 |
| +6.50 | 0.0183 | 0.0224 | 0.0197 |
| +6.75 | 0.0169 | 0.024 | 0.0186 |
| +7.00 | 0.0158 | 0.0261 | 0.0178 |
| +7.25 | 0.0152 | 0.0286 | 0.0175 |
| +7.50 | 0.0151 | 0.0322 | 0.0175 |
| +7.75 | 0.015 | 0.0361 | 0.0174 |
| +8.00 | 0.0148 | 0.0376 | 0.0172 |
| +8.25 | 0.0146 | 0.0345 | 0.0173 |
| +8.50 | 0.0145 | 0.0279 | 0.0173 |
| +8.75 | 0.0144 | 0.021 | 0.0173 |
| +9.00 | 0.0144 | 0.016 | 0.0171 |
| +9.25 | 0.0147 | 0.013 | 0.0167 |
| +9.50 | 0.0155 | 0.0116 | 0.0164 |
| +9.75 | 0.0169 | 0.0111 | 0.0162 |
| +10.00 | 0.0189 | 0.0112 | 0.0159 |
| +10.25 | 0.0211 | 0.0115 | 0.0156 |
| +10.50 | 0.0232 | 0.0117 | 0.0155 |
| +10.75 | 0.0252 | 0.0121 | 0.0155 |
| +11.00 | 0.0266 | 0.0129 | 0.0156 |
| +11.25 | 0.0272 | 0.0143 | 0.0157 |
| +11.50 | 0.027 | 0.0161 | 0.0156 |
| +11.75 | 0.0264 | 0.0178 | 0.0155 |
| +12.00 | 0.0256 | 0.0194 | 0.0156 |
| +12.25 | 0.0249 | 0.0214 | 0.0159 |
| +12.50 | 0.0247 | 0.0242 | 0.016 |
| +12.75 | 0.0251 | 0.027 | 0.0159 |
| +13.00 | 0.0261 | 0.0289 |  |
| +13.25 | 0.0272 | 0.0294 |  |
| +13.50 | 0.0284 | 0.029 |  |
| +13.75 | 0.0292 | 0.0283 |  |
| +14.00 | 0.0292 | 0.0277 |  |
| +14.25 | 0.0288 | 0.0272 |  |
| +14.50 | 0.0284 | 0.0273 |  |
| +14.75 | 0.0279 | 0.0281 |  |
| +15.00 | 0.027 | 0.0293 |  |
| +15.25 | 0.0261 | 0.0307 |  |
| +15.50 | 0.0254 | 0.0329 |  |
| +15.75 | 0.0251 | 0.0358 |  |
| +16.00 | 0.0248 | 0.0383 |  |
| +16.25 | 0.0243 | 0.0388 |  |
| +16.50 | 0.0233 | 0.0371 |  |
| +16.75 | 0.0224 | 0.0348 |  |
| +17.00 |  | 0.0337 |  |

#### Ag

The curves' zero, the half height of Ag2Se's, lies at 16.26 eV on the scale with the file's constant. The cross-sections are in Mb per atom.

| Energy (eV) | K3AgSe2O6 (F2) | Ag2Se |
| --- | --- | --- |
| -4.30 | 0.0000491 | 0.0000554 |
| -4.05 | 0.0000587 | 0.0000666 |
| -3.80 | 0.0000702 | 0.0000794 |
| -3.55 | 0.0000835 | 0.000094 |
| -3.30 | 0.0001 | 0.000112 |
| -3.05 | 0.000124 | 0.000136 |
| -2.80 | 0.000149 | 0.000169 |
| -2.55 | 0.000181 | 0.000214 |
| -2.30 | 0.000227 | 0.000281 |
| -2.05 | 0.000302 | 0.000385 |
| -1.80 | 0.000435 | 0.000558 |
| -1.55 | 0.000644 | 0.000884 |
| -1.30 | 0.000855 | 0.00151 |
| -1.05 | 0.000979 | 0.00254 |
| -0.80 | 0.00112 | 0.00377 |
| -0.55 | 0.00155 | 0.00483 |
| -0.30 | 0.00252 | 0.00555 |
| -0.05 | 0.00406 | 0.00608 |
| +0.20 | 0.0061 | 0.00647 |
| +0.45 | 0.00848 | 0.00663 |
| +0.70 | 0.0106 | 0.0066 |
| +0.95 | 0.0118 | 0.00661 |
| +1.20 | 0.0117 | 0.00685 |
| +1.45 | 0.0108 | 0.00717 |
| +1.70 | 0.01 | 0.0073 |
| +1.95 | 0.00984 | 0.00715 |
| +2.20 | 0.0104 | 0.00695 |
| +2.45 | 0.0116 | 0.00712 |
| +2.70 | 0.0126 | 0.00771 |
| +2.95 | 0.0127 | 0.00832 |
| +3.20 | 0.0122 | 0.00868 |
| +3.45 | 0.0117 | 0.00896 |
| +3.70 | 0.0114 | 0.00935 |
| +3.95 | 0.0111 | 0.0098 |
| +4.20 | 0.011 | 0.0102 |
| +4.45 | 0.0113 | 0.0107 |
| +4.70 | 0.0116 | 0.0113 |
| +4.95 | 0.0118 | 0.0119 |
| +5.20 | 0.0115 | 0.0122 |
| +5.45 | 0.0112 | 0.0121 |
| +5.70 | 0.0108 | 0.0116 |
| +5.95 | 0.0101 | 0.0111 |
| +6.20 | 0.00933 | 0.011 |
| +6.45 | 0.00864 | 0.011 |
| +6.70 | 0.00825 | 0.0108 |
| +6.95 | 0.0082 | 0.0104 |
| +7.20 | 0.00836 | 0.0101 |
| +7.45 | 0.00856 | 0.0101 |
| +7.70 | 0.00874 | 0.0103 |
| +7.95 | 0.00884 | 0.0104 |
| +8.20 | 0.0088 | 0.0104 |
| +8.45 | 0.00882 | 0.0103 |
| +8.70 | 0.00917 | 0.0102 |
| +8.95 | 0.0099 | 0.0102 |
| +9.20 | 0.0109 | 0.0102 |
| +9.45 | 0.0118 | 0.0104 |
| +9.70 | 0.0126 | 0.0106 |
| +9.95 | 0.0131 | 0.0106 |
| +10.20 | 0.0135 | 0.0104 |
| +10.45 | 0.0138 | 0.0102 |
| +10.70 | 0.0137 | 0.0101 |
| +10.95 | 0.0133 | 0.00986 |
| +11.20 | 0.0126 | 0.00967 |
| +11.45 | 0.0118 | 0.00955 |
| +11.70 | 0.011 | 0.00958 |
| +11.95 | 0.0105 | 0.0098 |
| +12.20 | 0.0101 | 0.00997 |
| +12.45 | 0.00992 | 0.00989 |
| +12.70 | 0.00973 | 0.00969 |
| +12.95 | 0.00959 | 0.0095 |
| +13.20 | 0.00964 | 0.00924 |
| +13.45 | 0.00986 | 0.00892 |
| +13.70 | 0.0101 | 0.00866 |
| +13.95 | 0.0103 | 0.00853 |
| +14.20 | 0.0104 | 0.00853 |
| +14.45 | 0.0103 | 0.00853 |
| +14.70 | 0.00993 | 0.00849 |
| +14.95 | 0.00959 | 0.00843 |
| +15.20 | 0.00927 | 0.00835 |
| +15.45 | 0.009 | 0.00826 |
| +15.70 | 0.00887 | 0.00816 |
| +15.95 | 0.00892 | 0.00806 |
| +16.20 | 0.00899 | 0.00803 |
| +16.45 | 0.00896 | 0.00809 |
| +16.70 | 0.00889 | 0.00816 |
| +16.95 | 0.00887 | 0.00816 |
| +17.20 | 0.00891 | 0.00809 |
| +17.45 | 0.00891 | 0.00793 |

| Element | Phase | Reference | Up to five most prominent maxima, in eV (height in Mb) | Misfit to the reference (%) | Shift that aligns them (eV) |
| --- | --- | --- | --- | --- | --- |
| O | K3AgSe2O6 (F2) | K2SeO4 | +1.1 (1.56), +7.0 (0.766), +15.2 (0.446) | 53.3 | shapes differ |
| O | K2SeO4 | K2SeO4 | +0.4 (2.12), +3.9 (1.98), +7.6 (0.674), +13.6 (0.41) | the reference |  |
| K | K3AgSe2O6 (F2) | K2SeO4 | +2.0 (0.0908), +7.7 (0.0924) | 23.5 | shapes differ |
| K | K2SeO4 | K2SeO4 | +1.9 (0.0869), +6.7 (0.132) | the reference |  |
| Se | K3AgSe2O6 (F2) | K2SeO4 | -1.7 (0.219), +5.1 (0.0297), +13.9 (0.0293) | 29.7 | shapes differ |
| Se | K2SeO4 | K2SeO4 | +0.5 (0.399), +7.9 (0.0376) | the reference |  |
| Se | Ag2Se | K2SeO4 | -4.1 (0.0418), +0.6 (0.0198), +5.4 (0.0242) | 77.2 | shapes differ |
| Ag | K3AgSe2O6 (F2) | Ag2Se | +1.0 (0.0119), +2.8 (0.0127), +4.9 (0.0118), +10.5 (0.0138), +14.1 (0.0104) | 22.5 | shapes differ |
| Ag | Ag2Se | Ag2Se | +5.2 (0.0122), +9.8 (0.0106), +12.2 (0.00998) | the reference |  |

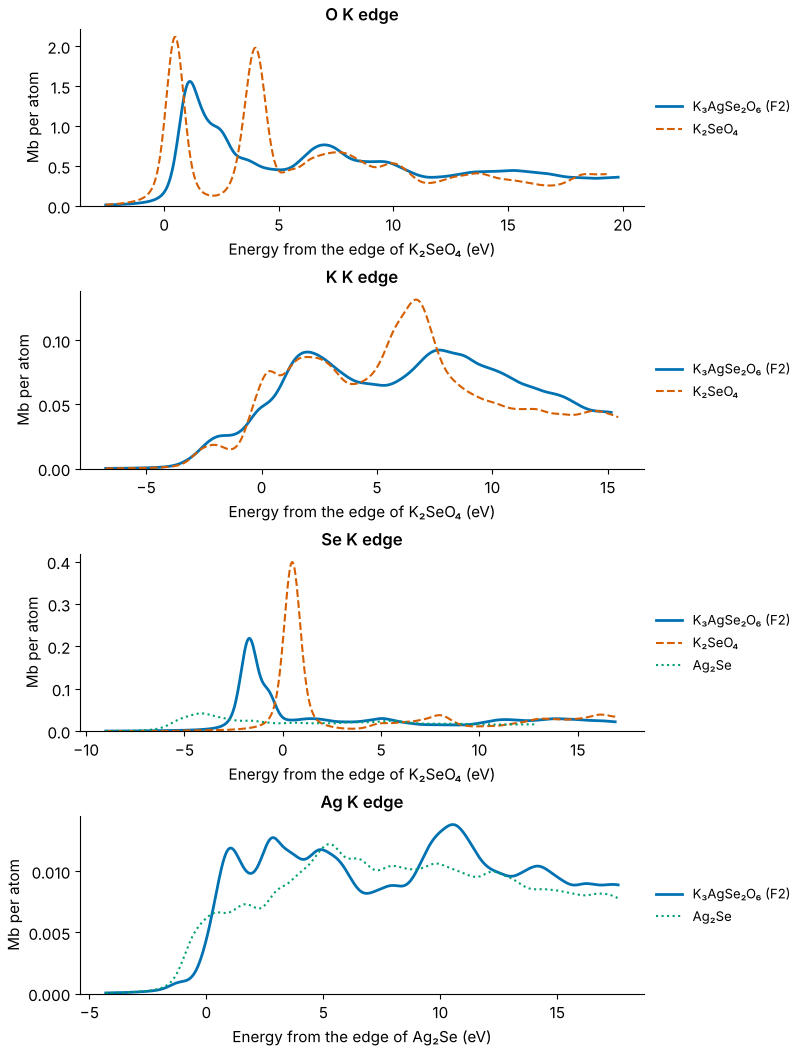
The K edges of a powder of K3AgSe2O6 (F2) and of its competing phases, with a whole core hole, in r²SCAN. Lines are broadened by a Gaussian of 0.7 eV and a Lorentzian of 0.4 eV. The hole's lifetime isn't included, and would blur a heavy element's edge much more.

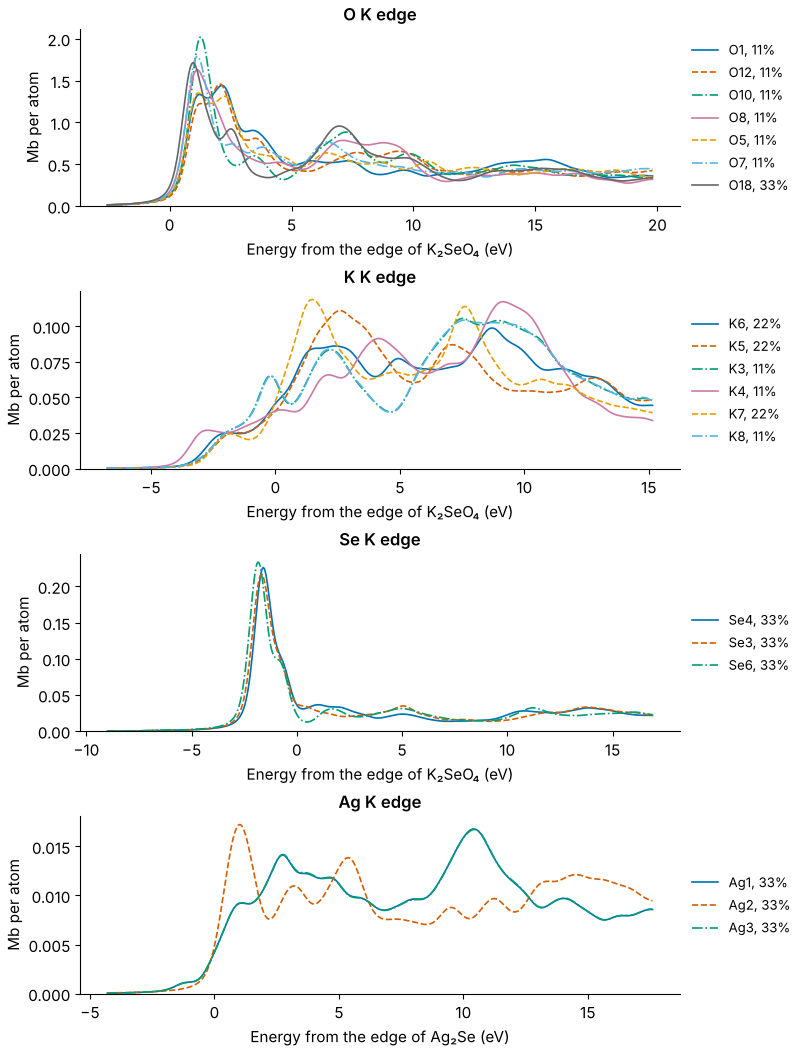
The K edges of single sites of K3AgSe2O6 (F2-1), each with the share of the element's atoms that it stands for.

### Wall times

Each is the whole time from the start to the converged result. Like runs can differ several times over from one machine to another.

```
VASP, r²SCAN, ground state, a hole in O1's 1s and its K edge, K3AgSe2O6 (F2-1), 72 atoms, 450 eV, 2×2×1 k-points, then 960 bands on 3×3×2: 12.2 min on 60 virtual CPU cores (Intel(R) Xeon(R) Processor)
VASP, r²SCAN, ground state, a hole in O5's 1s and its K edge, K3AgSe2O6 (F2-1), 72 atoms, 450 eV, 2×2×1 k-points, then 960 bands on 3×3×2: 7.8 min on 60 virtual CPU cores (Intel(R) Xeon(R) Processor)
VASP, r²SCAN, ground state, a hole in O7's 1s and its K edge, K3AgSe2O6 (F2-1), 72 atoms, 450 eV, 2×2×1 k-points, then 960 bands on 3×3×2: 8.3 min on 60 virtual CPU cores (Intel(R) Xeon(R) Processor)
VASP, r²SCAN, ground state, a hole in O8's 1s and its K edge, K3AgSe2O6 (F2-1), 72 atoms, 450 eV, 2×2×1 k-points, then 960 bands on 3×3×2: 13.9 min on 60 virtual CPU cores (Intel(R) Xeon(R) Processor)
VASP, r²SCAN, ground state, a hole in O10's 1s and its K edge, K3AgSe2O6 (F2-1), 72 atoms, 450 eV, 2×2×1 k-points, then 960 bands on 3×3×2: 8.7 min on 60 virtual CPU cores (Intel(R) Xeon(R) Processor)
VASP, r²SCAN, ground state, a hole in O12's 1s and its K edge, K3AgSe2O6 (F2-1), 72 atoms, 450 eV, 2×2×1 k-points, then 960 bands on 3×3×2: 14.7 min on 60 virtual CPU cores (Intel(R) Xeon(R) Processor)
VASP, r²SCAN, ground state, a hole in O18's 1s and its K edge, K3AgSe2O6 (F2-1), 72 atoms, 450 eV, 2×2×1 k-points, then 960 bands on 3×3×2: 20.0 min on 60 virtual CPU cores (Intel(R) Xeon(R) Processor)
VASP, r²SCAN, ground state, a hole in K3's 1s and its K edge, K3AgSe2O6 (F2-1), 72 atoms, 450 eV, 2×2×1 k-points, then 960 bands on 3×3×2: 8.0 min on 60 virtual CPU cores (Intel(R) Xeon(R) Processor)
VASP, r²SCAN, ground state, a hole in K4's 1s and its K edge, K3AgSe2O6 (F2-1), 72 atoms, 450 eV, 2×2×1 k-points, then 960 bands on 3×3×2: 15.4 min on 60 virtual CPU cores (AMD EPYC)
VASP, r²SCAN, ground state, a hole in K5's 1s and its K edge, K3AgSe2O6 (F2-1), 72 atoms, 450 eV, 2×2×1 k-points, then 960 bands on 3×3×2: 13.6 min on 60 virtual CPU cores (Intel(R) Xeon(R) Processor)
VASP, r²SCAN, ground state, a hole in K6's 1s and its K edge, K3AgSe2O6 (F2-1), 72 atoms, 450 eV, 2×2×1 k-points, then 960 bands on 3×3×2: 16.3 min on 60 virtual CPU cores (AMD EPYC)
VASP, r²SCAN, ground state, a hole in K7's 1s and its K edge, K3AgSe2O6 (F2-1), 72 atoms, 450 eV, 2×2×1 k-points, then 960 bands on 3×3×2: 16.3 min on 60 virtual CPU cores (Intel(R) Xeon(R) Processor)
VASP, r²SCAN, ground state, a hole in K8's 1s and its K edge, K3AgSe2O6 (F2-1), 72 atoms, 450 eV, 2×2×1 k-points, then 960 bands on 3×3×2: 14.4 min on 60 virtual CPU cores (AMD EPYC)
VASP, r²SCAN, ground state, a hole in Se3's 1s and its K edge, K3AgSe2O6 (F2-1), 72 atoms, 450 eV, 2×2×1 k-points, then 960 bands on 3×3×2: 7.8 min on 60 virtual CPU cores (Intel(R) Xeon(R) Processor)
VASP, r²SCAN, ground state, a hole in Se4's 1s and its K edge, K3AgSe2O6 (F2-1), 72 atoms, 450 eV, 2×2×1 k-points, then 960 bands on 3×3×2: 13.9 min on 60 virtual CPU cores (Intel(R) Xeon(R) Processor)
VASP, r²SCAN, ground state, a hole in Se6's 1s and its K edge, K3AgSe2O6 (F2-1), 72 atoms, 450 eV, 2×2×1 k-points, then 960 bands on 3×3×2: 11.4 min on 60 virtual CPU cores (Intel(R) Xeon(R) Processor)
VASP, r²SCAN, ground state, a hole in Ag1's 1s and its K edge, K3AgSe2O6 (F2-1), 72 atoms, 450 eV, 2×2×1 k-points, then 960 bands on 3×3×2: 15.6 min on 60 virtual CPU cores (Intel(R) Xeon(R) Processor)
VASP, r²SCAN, ground state, a hole in Ag2's 1s and its K edge, K3AgSe2O6 (F2-1), 72 atoms, 450 eV, 2×2×1 k-points, then 960 bands on 3×3×2: 10.6 min on 60 virtual CPU cores (Intel(R) Xeon(R) Processor)
VASP, r²SCAN, ground state, a hole in Ag3's 1s and its K edge, K3AgSe2O6 (F2-1), 72 atoms, 450 eV, 2×2×1 k-points, then 960 bands on 3×3×2: 16.5 min on 60 virtual CPU cores (AMD EPYC)
VASP, r²SCAN, ground state, a hole in O2's 1s and its K edge, K2SeO4, 168 atoms, 450 eV, 2×2×1 k-points, then 2100 bands on 3×3×1: 46.5 min on 60 virtual CPU cores (AMD EPYC)
VASP, r²SCAN, ground state, a hole in O11's 1s and its K edge, K2SeO4, 168 atoms, 450 eV, 2×2×1 k-points, then 2100 bands on 3×3×1: 42.4 min on 60 virtual CPU cores (Intel(R) Xeon(R) Processor)
VASP, r²SCAN, ground state, a hole in K3's 1s and its K edge, K2SeO4, 168 atoms, 450 eV, 2×2×1 k-points, then 2100 bands on 3×3×1: 146.8 min on 60 virtual CPU cores (Intel(R) Xeon(R) Processor)
VASP, r²SCAN, ground state, a hole in K6's 1s and its K edge, K2SeO4, 168 atoms, 450 eV, 2×2×1 k-points, then 2100 bands on 3×3×1: 49.6 min on 60 virtual CPU cores (Intel(R) Xeon(R) Processor)
VASP, r²SCAN, ground state, a hole in Se1's 1s and its K edge, K2SeO4, 168 atoms, 450 eV, 2×2×1 k-points, then 2100 bands on 3×3×1: 45.7 min on 60 virtual CPU cores (AMD EPYC)
VASP, r²SCAN, ground state, a hole in Se2's 1s and its K edge, K2SeO4, 168 atoms, 450 eV, 2×2×1 k-points, then 2100 bands on 3×3×1: 55.6 min on 60 virtual CPU cores (AMD EPYC)
VASP, r²SCAN, ground state, a hole in Se1's 1s and its K edge, Ag2Se, 48 atoms, 450 eV, 4×4×4 k-points, then 780 bands on 4×4×4: 40.9 min on 60 virtual CPU cores (Intel(R) Xeon(R) Processor)
VASP, r²SCAN, ground state, a hole in Ag1's 1s and its K edge, Ag2Se, 48 atoms, 450 eV, 4×4×4 k-points, then 780 bands on 4×4×4: 31.5 min on 60 virtual CPU cores (AMD EPYC)
VASP, r²SCAN, ground state, a hole in Ag2's 1s and its K edge, Ag2Se, 48 atoms, 450 eV, 4×4×4 k-points, then 780 bands on 4×4×4: 25.7 min on 60 virtual CPU cores (Intel(R) Xeon(R) Processor)
```

## Adsorption of small molecules on K₃AgSe₂O₆, polymorph F2

### Set-up

The slabs are cut from polymorph F2, in its state F2-1, as DFT relaxed it. Its indices are those of the surface energies.

The adsorption energy is E = E_both − E_slab − E_molecule, which is negative where the molecule binds. It bears on how the crystal takes to air, and on its use as a sensor or a catalyst.

The face is (100), on its best cut. It is the upper side of the (100) slab, whose other side differs and isn't searched. It is in a slab of 72 atoms whose surface cell is 7.08 by 15.50 Å at 88.5°, with one molecule in it. The sites are searched in PET-MAD, an open machine-learned potential trained on r²SCAN, with the D3 dispersion correction added. In each try the molecule is turned at random, lowered at a random place until it touches, and relaxed together with 25 of the slab's atoms. Those over 4 Å under the top are held. Water is also started split, as OH and H. A molecule counts as split if its own bonds have changed. After each try the molecule is taken away and the face relaxed again. If that lies over 0.05 eV under the clean face, the molecule has also set off a change of the face, and E_slab is the changed face's energy. A try doesn't count if it gains over 6 eV, if it only swaps an H with the slab, or if the molecule or a piece of it ends over 4.5 Å from the slab.

### The search

PET-MAD returned −384.2803 eV for the clean slab, and the following for the molecules alone.

| Molecule | Energy (eV) | Bonds (Å) |
| --- | --- | --- |
| H₂O | −15.3019 | O–H 0.96, O–H 0.96 |
| CO₂ | −24.7570 | C–O 1.16, C–O 1.16 |
| CO | −16.0395 | O–C 1.13 |
| NH₃ | −20.7768 | N–H 1.01, N–H 1.01, N–H 1.01 |

#### H₂O

The contacts are the shortest distance from each of the molecule's elements to the slab, and name the molecule's atom first. The height is its mean above the face's outermost atom.

| Started | Ended | Energy (eV) | E_slab (eV) | Adsorption energy (eV) | Its bonds (Å) | Closest contacts (Å) | Height (Å) | Face's largest move (Å) | Counts |
| --- | --- | --- | --- | --- | --- | --- | --- | --- | --- |
| split | whole | −400.4935 | −384.2803 | −0.911 | O–H 0.96, O–H 1.01 | H–O 1.60, O–O 2.59 | 0.26 | 0.26 | yes |
| whole | whole | −400.4921 | −384.2803 | −0.910 | O–H 0.96, O–H 1.01 | H–O 1.60, O–O 2.58 | 0.39 | 0.16 | yes |
| split | whole | −400.4919 | −384.2803 | −0.910 | O–H 0.96, O–H 1.01 | H–O 1.61, O–O 2.59 | 0.25 | 0.26 | yes |
| split | whole | −400.4425 | −384.2803 | −0.860 | O–H 0.96, O–H 1.00 | H–O 1.67, O–O 2.66 | 0.89 | 0.44 | yes |
| split | whole | −400.4396 | −384.2803 | −0.857 | O–H 0.96, O–H 1.00 | H–O 1.69, O–O 2.67 | 0.84 | 0.46 | yes |
| whole | whole | −400.4245 | −384.2803 | −0.842 | O–H 0.96, O–H 1.01 | H–O 1.59, O–O 2.55 | 0.73 | 0.20 | yes |
| split | whole | −400.4243 | −384.2803 | −0.842 | O–H 0.96, O–H 1.01 | H–O 1.59, O–O 2.55 | 0.78 | 0.19 | yes |
| split | whole | −400.4233 | −384.2803 | −0.841 | O–H 0.96, O–H 1.01 | H–O 1.60, O–O 2.55 | 0.74 | 0.20 | yes |
| whole | whole | −400.4142 | −384.2803 | −0.832 | O–H 0.97, O–H 0.98 | H–O 1.84, O–K 2.64 | 0.17 | 0.26 | yes |
| whole | whole | −400.4137 | −384.2803 | −0.831 | O–H 0.97, O–H 0.98 | H–O 1.87, O–K 2.65 | 0.10 | 0.28 | yes |
| whole | whole | −400.4133 | −384.2803 | −0.831 | O–H 0.97, O–H 0.98 | H–O 1.86, O–K 2.65 | 0.12 | 0.23 | yes |
| split | whole | −400.4133 | −384.2803 | −0.831 | O–H 0.97, O–H 0.98 | H–O 1.88, O–K 2.63 | 0.11 | 0.29 | yes |
| split | whole | −400.4132 | −384.2803 | −0.831 | O–H 0.97, O–H 0.98 | H–O 1.86, O–K 2.64 | 0.19 | 0.27 | yes |
| split | whole | −400.4130 | −384.2803 | −0.831 | O–H 0.97, O–H 0.98 | H–O 1.87, O–K 2.63 | 0.10 | 0.31 | yes |
| split | whole | −400.4126 | −384.2803 | −0.830 | O–H 0.97, O–H 0.98 | H–O 1.84, O–K 2.64 | 0.17 | 0.26 | yes |
| whole | whole | −400.4115 | −384.2803 | −0.829 | O–H 0.97, O–H 0.98 | H–O 1.87, O–K 2.64 | 0.19 | 0.32 | yes |
| whole | whole | −400.3916 | −384.2803 | −0.809 | O–H 0.96, O–H 1.01 | H–O 1.68, O–O 2.66 | 0.76 | 0.92 | yes |
| whole | whole | −400.3896 | −384.2803 | −0.807 | O–H 0.96, O–H 1.00 | H–O 1.70, O–O 2.67 | 0.79 | 0.88 | yes |
| whole | whole | −400.3795 | −384.2803 | −0.797 | O–H 0.96, O–H 1.00 | H–O 1.60, O–O 2.56 | 0.65 | 0.20 | yes |
| whole | whole | −400.3254 | −384.2803 | −0.743 | O–H 0.96, O–H 0.98 | H–O 1.88, O–O 2.79 | −0.50 | 0.45 | yes |
| whole | whole | −400.3000 | −384.2803 | −0.718 | O–H 0.97, O–H 0.97 | H–O 1.86, O–K 2.68 | 0.15 | 0.37 | yes |
| whole | whole | −400.2983 | −384.2803 | −0.716 | O–H 0.97, O–H 0.97 | H–O 1.88, O–K 2.68 | 0.20 | 0.34 | yes |
| split | whole | −400.2953 | −384.2803 | −0.713 | O–H 0.97, O–H 0.97 | H–O 1.89, O–K 2.69 | 0.21 | 0.33 | yes |
| whole | whole | −400.2055 | −384.2803 | −0.623 | O–H 0.96, O–H 0.98 | H–O 1.97, O–K 2.89 | −0.42 | 2.21 | yes |
| whole | whole | −400.1194 | −384.2803 | −0.537 | O–H 0.96, O–H 0.96 | O–K 2.80, H–K 3.27 | 1.19 | 0.17 | yes |
| split | split | −400.0709 | −384.2803 | −0.489 | O–H 0.96 | H–O 1.01, O–Ag 2.02 | −0.19 | 2.84 | yes |
| split | split | −397.6268 | −384.2803 | 1.956 | O–H 0.97 | H–Ag 1.68, O–Ag 2.02 | −0.39 | 1.73 | yes |
| split | split | −396.9149 | −384.2803 | 2.667 | O–H 0.96 | H–Ag 1.57, O–Ag 2.06 | −0.26 | 1.41 | yes, though still falling |

#### CO₂

| Started | Ended | Energy (eV) | E_slab (eV) | Adsorption energy (eV) | Its bonds (Å) | Closest contacts (Å) | Height (Å) | Face's largest move (Å) | Counts |
| --- | --- | --- | --- | --- | --- | --- | --- | --- | --- |
| whole | whole | −409.7060 | −384.2803 | −0.669 | C–O 1.16, C–O 1.16 | C–O 2.83, O–K 2.92 | 0.51 | 0.15 | yes |
| whole | whole | −409.7053 | −384.2803 | −0.668 | C–O 1.16, C–O 1.16 | C–O 2.86, O–K 2.90 | 0.53 | 0.12 | yes |
| whole | whole | −409.7047 | −384.2803 | −0.667 | C–O 1.16, C–O 1.16 | C–O 2.86, O–K 2.89 | 0.51 | 0.17 | yes |
| whole | whole | −409.6196 | −384.2803 | −0.582 | C–O 1.15, C–O 1.17 | O–K 2.97, C–Ag 3.56 | 0.43 | 0.12 | yes |
| whole | whole | −409.5913 | −384.2803 | −0.554 | C–O 1.16, C–O 1.17 | C–O 2.71, O–O 2.93 | 1.21 | 0.11 | yes |
| whole | whole | −409.5793 | −384.2803 | −0.542 | C–O 1.16, C–O 1.16 | O–K 2.80, C–O 2.94 | 1.36 | 0.18 | yes |
| whole | whole | −409.5580 | −384.2803 | −0.521 | C–O 1.16, C–O 1.16 | C–O 2.77, O–K 2.89 | 1.06 | 0.12 | yes |
| whole | whole | −409.5083 | −384.2803 | −0.471 | C–O 1.15, C–O 1.17 | O–K 2.84, C–O 3.30 | 1.40 | 0.18 | yes |
| whole | whole | −409.4896 | −384.2803 | −0.452 | C–O 1.15, C–O 1.17 | O–K 2.91, C–K 3.61 | 1.51 | 0.14 | yes |
| whole | whole | −409.4812 | −384.2803 | −0.444 | C–O 1.15, C–O 1.17 | O–K 2.93, C–K 3.70 | 1.57 | 0.11 | yes |
| whole | whole | −409.4223 | −384.2803 | −0.385 | C–O 1.16, C–O 1.17 | O–K 2.88, C–K 3.66 | 1.90 | 0.13 | yes |
| whole | whole | −409.4052 | −384.2803 | −0.368 | C–O 1.16, C–O 1.16 | O–Ag 3.12, C–O 3.29 | 2.22 | 0.39 | yes |
| whole | whole | −409.3951 | −384.2803 | −0.358 | C–O 1.16, C–O 1.16 | O–K 2.91, C–K 3.29 | 1.50 | 0.36 | yes |
| whole | whole | −409.3581 | −384.2803 | −0.321 | C–O 1.16, C–O 1.16 | O–Ag 2.94, C–Ag 3.76 | 3.14 | 0.06 | yes |

#### CO

| Started | Ended | Energy (eV) | E_slab (eV) | Adsorption energy (eV) | Its bonds (Å) | Closest contacts (Å) | Height (Å) | Face's largest move (Å) | Counts |
| --- | --- | --- | --- | --- | --- | --- | --- | --- | --- |
| whole | whole | −400.7604 | −384.2803 | −0.441 | O–C 1.13 | C–Ag 1.99, O–Ag 3.12 | 2.37 | 0.91 | yes |
| whole | whole | −400.7464 | −384.2803 | −0.427 | O–C 1.13 | C–Ag 1.98, O–Ag 3.11 | 2.05 | 0.97 | yes |
| whole | whole | −400.6801 | −384.2803 | −0.360 | O–C 1.13 | C–Ag 2.58, O–K 3.01 | 0.46 | 0.20 | yes |
| whole | whole | −400.5970 | −384.2803 | −0.277 | O–C 1.12 | C–O 3.01, O–O 3.37 | 1.42 | 0.09 | yes |
| whole | whole | −400.5712 | −384.2803 | −0.251 | O–C 1.13 | C–O 2.89, O–O 3.14 | 0.75 | 0.07 | yes |
| whole | whole | −400.5395 | −384.2803 | −0.220 | O–C 1.13 | C–O 2.94, O–K 3.11 | 1.17 | 0.05 | yes |
| whole | whole | −400.5344 | −384.2803 | −0.215 | O–C 1.13 | O–K 3.05, C–O 3.06 | 1.04 | 0.11 | yes |
| whole | whole | −400.5276 | −384.2803 | −0.208 | O–C 1.13 | C–O 2.79, O–O 3.20 | 1.58 | 0.05 | yes |
| whole | whole | −400.4807 | −384.2803 | −0.161 | O–C 1.13 | C–O 2.91, O–O 3.13 | 1.78 | 0.08 | yes |
| whole | whole | −400.4555 | −384.2803 | −0.136 | O–C 1.12 | C–K 3.25, O–K 4.07 | 1.76 | 0.26 | yes |
| whole | whole | −400.4461 | −384.2803 | −0.126 | O–C 1.12 | C–K 3.21, O–K 3.55 | 1.74 | 0.08 | yes |
| whole | whole | −400.4424 | −384.2803 | −0.123 | O–C 1.13 | O–Ag 3.20, C–O 3.98 | 2.78 | 0.11 | yes |
| whole | whole | −400.4288 | −384.2803 | −0.109 | O–C 1.12 | C–K 3.20, O–K 3.74 | 1.45 | 0.09 | yes |
| whole | whole | −400.4256 | −384.2803 | −0.106 | O–C 1.12 | C–K 3.18, O–K 3.97 | 1.61 | 0.12 | yes |

#### NH₃

| Started | Ended | Energy (eV) | E_slab (eV) | Adsorption energy (eV) | Its bonds (Å) | Closest contacts (Å) | Height (Å) | Face's largest move (Å) | Counts |
| --- | --- | --- | --- | --- | --- | --- | --- | --- | --- |
| whole | whole | −405.7456 | −384.2803 | −0.688 | N–H 1.01, N–H 1.02, N–H 1.02 | H–O 2.18, N–K 2.83 | 0.84 | 0.44 | yes |
| whole | whole | −405.7373 | −384.2803 | −0.680 | N–H 1.01, N–H 1.02, N–H 1.02 | H–O 2.16, N–K 2.77 | 0.60 | 0.19 | yes |
| whole | whole | −405.7370 | −384.2803 | −0.680 | N–H 1.01, N–H 1.02, N–H 1.02 | H–O 2.14, N–K 2.79 | 0.59 | 0.14 | yes |
| whole | whole | −405.7236 | −384.2803 | −0.666 | N–H 1.01, N–H 1.02, N–H 1.02 | H–O 2.81, N–Ag 3.09 | −0.35 | 0.28 | yes |
| whole | whole | −405.6718 | −384.2803 | −0.615 | N–H 1.01, N–H 1.01, N–H 1.02 | H–O 2.02, N–K 2.78 | 1.22 | 0.13 | yes |
| whole | whole | −405.6647 | −384.2803 | −0.608 | N–H 1.01, N–H 1.01, N–H 1.02 | H–O 2.10, N–K 2.89 | 0.84 | 0.19 | yes |
| whole | whole | −405.6487 | −384.2803 | −0.592 | N–H 1.01, N–H 1.01, N–H 1.02 | H–O 2.49, N–K 2.89 | 0.95 | 0.20 | yes, though still falling |
| whole | whole | −405.6385 | −384.2803 | −0.581 | N–H 1.01, N–H 1.01, N–H 1.02 | H–O 2.60, N–K 2.77 | 0.74 | 0.15 | yes |
| whole | whole | −405.6149 | −384.2803 | −0.558 | N–H 1.01, N–H 1.01, N–H 1.02 | H–O 2.00, N–Ag 2.20 | 1.20 | 0.93 | yes |
| whole | whole | −405.5753 | −384.2803 | −0.518 | N–H 1.01, N–H 1.01, N–H 1.02 | H–O 2.10, N–O 2.95 | 1.22 | 0.11 | yes |
| whole | whole | −405.5696 | −384.2803 | −0.512 | N–H 1.01, N–H 1.01, N–H 1.02 | H–O 2.00, N–O 2.90 | 1.22 | 0.10 | yes |
| whole | whole | −405.5532 | −384.2803 | −0.496 | N–H 1.01, N–H 1.01, N–H 1.01 | N–K 3.00, H–Se 3.11 | 1.24 | 0.13 | yes |
| whole | whole | −405.4778 | −384.2803 | −0.421 | N–H 1.01, N–H 1.01, N–H 1.01 | N–Ag 2.45, H–Ag 2.87 | 1.81 | 0.34 | yes |
| whole | whole | −405.2392 | −384.2803 | −0.182 | N–H 1.01, N–H 1.01, N–H 1.01 | H–K 2.88, N–K 3.21 | 1.10 | 0.13 | yes |

For the most strongly bound try, H₂O, E = −400.4935 − (−384.2803) − (−15.3019) = −0.911 eV. The whole search took 10 minutes on a machine with 60 CPU cores.

### The check in DFT

These lowest tries are run as they are in r²SCAN+rVV10, with a dipole correction, a 600 eV cutoff and a 2×1×1 mesh. Forces remain, since DFT relaxes nothing here and the held atoms never moved. For the clean slab VASP printed:

```
       N       E                     dE             d eps       ncg     rms          rms(c)
DAV:   1    -0.729449970470E+03   -0.72945E+03   -0.11599E+01  1920   0.149E+01    0.298E+00
DAV:   2    -0.729449122857E+03    0.84761E-03   -0.11125E+00  2355   0.393E+00    0.241E+00
DAV:   3    -0.729440190296E+03    0.89326E-02   -0.10213E-01  2580   0.119E+00    0.151E+00
DAV:   4    -0.729436770935E+03    0.34194E-02   -0.24233E-02  2400   0.723E-01    0.300E-01
DAV:   5    -0.729436835580E+03   -0.64645E-04   -0.77695E-03  2550   0.341E-01    0.335E-01
DAV:   6    -0.729436932689E+03   -0.97109E-04   -0.20191E-03  2175   0.167E-01    0.176E-01
DAV:   7    -0.729436850442E+03    0.82246E-04   -0.58444E-04  1875   0.130E-01    0.714E-02
DAV:   8    -0.729436938484E+03   -0.88041E-04   -0.35086E-04  1695   0.758E-02    0.282E-02
DAV:   9    -0.729436983218E+03   -0.44734E-04   -0.10432E-04  1245   0.453E-02
   1 F= -.72943698E+03 E0= -.72943698E+03  d E =-.151386E-31

  FREE ENERGIE OF THE ION-ELECTRON SYSTEM (eV)
  ---------------------------------------------------
  free  energy   TOTEN  =      -729.43698322 eV

  energy  without entropy=     -729.43698322  energy(sigma->0) =     -729.43698322

 dipolmoment           0.000000      0.000000      0.007595 electrons x Angstroem
```

With H₂O:

```
       N       E                     dE             d eps       ncg     rms          rms(c)
DAV:   1    -0.745383171352E+03   -0.74538E+03   -0.11835E+01  1935   0.153E+01    0.303E+00
DAV:   2    -0.745382768587E+03    0.40277E-03   -0.11169E+00  2385   0.409E+00    0.236E+00
DAV:   3    -0.745371849764E+03    0.10919E-01   -0.11211E-01  2535   0.129E+00    0.134E+00
DAV:   4    -0.745369965543E+03    0.18842E-02   -0.23928E-02  2400   0.684E-01    0.276E-01
DAV:   5    -0.745370080084E+03   -0.11454E-03   -0.54082E-03  2445   0.299E-01    0.281E-01
DAV:   6    -0.745370149157E+03   -0.69072E-04   -0.13389E-03  2130   0.143E-01    0.148E-01
DAV:   7    -0.745370143286E+03    0.58704E-05   -0.48594E-04  1845   0.119E-01
   1 F= -.74537014E+03 E0= -.74537014E+03  d E =-.327670E-73

  FREE ENERGIE OF THE ION-ELECTRON SYSTEM (eV)
  ---------------------------------------------------
  free  energy   TOTEN  =      -745.37014329 eV

  energy  without entropy=     -745.37014329  energy(sigma->0) =     -745.37014329

 dipolmoment           0.000000      0.000000     -0.007651 electrons x Angstroem

 POSITION                                       TOTAL-FORCE (eV/Angst)
 -----------------------------------------------------------------------------------
      4.68362     15.03165     19.85756        -0.030494     -0.035806      0.033357
      3.95684     15.16455     21.23062        -0.033092      0.005886      0.045262
      4.70131      6.01473      8.32094         0.191204     -0.220164      0.047348
      2.60470     12.85868      8.90769         0.021782     -0.023901     -0.005916
      5.62258      3.60221      9.01209         0.043686     -0.059948      0.108895
      5.05791     10.02519      9.14416         0.104398      0.108133      0.230587
      2.62585     15.38024      9.84305         0.026815      0.042906      0.001346
      6.05393      5.66003     10.58368         0.030578     -0.014368      0.116339
      6.17203     11.59849     11.01306        -0.023464      0.090705      0.051469
      2.94613      4.40835     11.05220        -0.014948     -0.050716      0.073175
      5.24260      0.88425     11.26761         0.019812      0.014993      0.074860
      2.27997     13.29931     11.45864         0.009854     -0.015873      0.030354
      4.62949      9.55012     11.69689        -0.029234     -0.021843      0.050318
      1.28352      2.48415     11.81121        -0.071254     -0.313777     -0.045845
      1.69079      8.32178     12.27531         0.138202      0.034432     -0.161026
      5.59279     14.33160     12.96783         0.077015      0.178607     -0.088440
      2.55263      3.92644     13.63633         0.123988     -0.074244      0.161914
      5.29618      6.74526     13.75528         0.100286     -0.066749     -0.078535
      2.04721     10.46553     13.75987        -0.021895     -0.069889     -0.007376
      5.63831      1.28778     13.89507        -0.103338      0.010909     -0.268511
      2.51161     13.61305     14.56701         0.007863      0.030742      0.157609
      6.10589      4.43581     14.70086         0.076005     -0.013956     -0.158742
      2.84824      8.15672     14.71424        -0.025084     -0.011739     -0.063526
      5.59614     10.97632     14.82869        -0.058429      0.139424     -0.105786
      2.55752      0.56929     15.49451        -0.098637      0.009619      0.020408
      6.40536      6.55551     16.19354         0.042219     -0.006321     -0.010024
      6.75847     12.47541     16.71799         0.006187      0.110574      0.010245
      3.54650      5.26261     16.74731         0.064216      0.034206     -0.125604
      5.81231      1.56967     17.04593        -0.017588      0.011716     -0.085637
      2.93321     14.01349     17.16252        -0.028018     -0.002128     -0.000561
      5.23791     10.40303     17.38805        -0.019985      0.034589      0.019382
      1.79123      3.38910     17.43867        -0.036962     -0.174725     -0.079980
      2.07752      9.21829     17.80392        -0.019434      0.015885     -0.092765
      5.88466     15.06421     18.79856         0.048274     -0.046151     -0.093225
      2.97468      4.92855     19.29137        -0.057478     -0.089745     -0.126835
      2.37941     11.32110     19.32517         0.054328      0.178516     -0.063519
      5.35661      2.14042     19.55559        -0.000773      0.005109      0.011863
      3.14851      8.93671     20.22155        -0.056482      0.094215     -0.003150
      3.82138     14.82905     20.34157        -0.020392     -0.018088     -0.053613
      0.13869      1.58236      9.64843        -0.022898      0.022732     -0.045368
      3.50386      2.18745      9.71577        -0.019226      0.033410     -0.032515
      4.98377     13.72389      9.98176        -0.012427     -0.014803      0.011498
      2.42140     10.58234     10.41300         0.007507      0.017099     -0.011940
      3.82242      6.90719     11.44608         0.041699      0.012794     -0.030968
      5.33733      3.61968     12.17177        -0.018761     -0.023893      0.126169
      2.69966      0.17691     12.70259        -0.002451     -0.040040     -0.094416
      4.11233     12.11332     13.03358        -0.092526      0.032615     -0.083545
      0.43531     12.46585     13.28680         0.000575      0.012416     -0.106246
      0.63552      2.43546     15.17551        -0.077585     -0.032890      0.048008
      4.03910      2.78862     15.42773         0.101618     -0.031382      0.030934
      5.45001     14.72454     15.75930        -0.043963      0.006871      0.144335
      2.87880     11.30069     16.22877        -0.022097     -0.033031      0.015259
      4.29336      7.96420     17.03127        -0.024921     -0.009042      0.006009
      5.75961      4.35722     18.01010        -0.019673      0.018323      0.018428
      2.98715      1.25421     18.37784         0.028551     -0.005997      0.051300
      4.62626     12.59848     18.80161        -0.003949      0.001107      0.041083
      1.03983     13.49789     18.90097         0.001253     -0.042683      0.059997
      6.10172      5.20216      8.90781        -0.218213      0.119335     -0.101835
      1.77823     13.88818      9.93200        -0.003560      0.001521      0.037825
      5.91392      9.97882     10.66354        -0.086991      0.009370     -0.222737
      1.70580      4.08229     12.14427        -0.044192      0.385031      0.018144
      6.08090      0.25477     12.63212        -0.096369     -0.206869     -0.129400
      1.51877      8.88385     13.90019         0.063293      0.179657      0.025082
      6.63109      6.01848     14.56053        -0.396312     -0.150936      0.355233
      2.06892     14.64613     15.82994         0.239626      0.005349      0.037522
      6.45975     10.85506     16.32290         0.140186     -0.129181      0.015847
      2.19393      4.98720     17.74189         0.011630      0.149967      0.201358
      6.26841      1.10360     18.62005         0.116333     -0.003063      0.004731
      1.85001      9.74743     19.44579         0.021364     -0.216785      0.106445
      4.90606      8.04371      8.58889         0.015954      0.009835     -0.014600
      0.26819      7.02274     11.47556        -0.067779     -0.017571     -0.024727
      5.12423      8.97902     13.95346         0.047611      0.090977      0.049396
      3.02216      5.92351     14.51333        -0.003297     -0.034555     -0.003055
      0.75794      7.85760     16.96738         0.025286      0.017193     -0.021685
      3.03306      6.90481     19.89985        -0.005027      0.046085     -0.007682
 -----------------------------------------------------------------------------------
    total drift:                                0.047814      0.051094     -0.198730
```

For H₂O alone:

```
  FREE ENERGIE OF THE ION-ELECTRON SYSTEM (eV)
  ---------------------------------------------------
  free  energy   TOTEN  =       -15.06444121 eV

  energy  without entropy=      -15.06444121  energy(sigma->0) =      -15.06444121
```

So E = −745.3701 − (−729.4370) − (−15.0644) = −0.869 eV, against PET-MAD's −0.911. The largest force on the molecule's atoms is 0.06 eV/Å.

With NH₃:

```
       N       E                     dE             d eps       ncg     rms          rms(c)
DAV:   1    -0.750314582880E+03   -0.75031E+03   -0.11868E+01  1950   0.150E+01    0.301E+00
DAV:   2    -0.750308638269E+03    0.59446E-02   -0.99413E-01  2340   0.397E+00    0.230E+00
DAV:   3    -0.750301389495E+03    0.72488E-02   -0.10105E-01  2430   0.107E+00    0.141E+00
DAV:   4    -0.750300158892E+03    0.12306E-02   -0.17672E-02  2355   0.519E-01    0.259E-01
DAV:   5    -0.750300236846E+03   -0.77954E-04   -0.30072E-03  2520   0.221E-01    0.288E-01
DAV:   6    -0.750300400188E+03   -0.16334E-03   -0.53799E-04  1965   0.814E-02    0.189E-01
DAV:   7    -0.750300669425E+03   -0.26924E-03   -0.43682E-04  1635   0.978E-02    0.436E-02
DAV:   8    -0.750300842456E+03   -0.17303E-03   -0.11124E-04  1200   0.541E-02    0.263E-02
DAV:   9    -0.750300941056E+03   -0.98600E-04   -0.98582E-05  1200   0.384E-02    0.186E-02
DAV:  10    -0.750301056619E+03   -0.11556E-03   -0.39504E-05  1125   0.325E-02    0.660E-03
DAV:  11    -0.750301178180E+03   -0.12156E-03   -0.64332E-05  1125   0.285E-02    0.944E-03
DAV:  12    -0.750301254302E+03   -0.76122E-04   -0.33323E-05  1155   0.257E-02    0.395E-03
DAV:  13    -0.750301336656E+03   -0.82355E-04   -0.46701E-05  1170   0.241E-02    0.490E-03
DAV:  14    -0.750301368950E+03   -0.32293E-04   -0.23335E-05  1155   0.218E-02
   1 F= -.75030137E+03 E0= -.75030137E+03  d E =-.538881E-62

  FREE ENERGIE OF THE ION-ELECTRON SYSTEM (eV)
  ---------------------------------------------------
  free  energy   TOTEN  =      -750.30136895 eV

  energy  without entropy=     -750.30136895  energy(sigma->0) =     -750.30136895

 dipolmoment           0.000000      0.000000     -0.067624 electrons x Angstroem

 POSITION                                       TOTAL-FORCE (eV/Angst)
 -----------------------------------------------------------------------------------
      2.19182      3.10223     20.52124         0.035612      0.063882     -0.047888
      0.79440      2.25747     20.58802        -0.021175      0.018180      0.000608
      1.92818      2.06741     21.74573         0.015056     -0.012954      0.066254
      1.80079      2.19007     20.74904        -0.058793     -0.067217     -0.037759
      4.70131      6.01473      8.32094         0.190082     -0.215672      0.046824
      2.60470     12.85868      8.90769         0.021938     -0.026306     -0.005889
      5.62258      3.60221      9.01209         0.046387     -0.050755      0.107364
      5.05791     10.02519      9.14416         0.107115      0.104840      0.235563
      2.62585     15.38024      9.84305         0.026237      0.040559     -0.002423
      6.05393      5.66003     10.58368         0.030144     -0.008088      0.121880
      6.17203     11.59849     11.01306        -0.024583      0.078987      0.051426
      2.94613      4.40835     11.05220        -0.010861     -0.043642      0.070049
      5.24260      0.88425     11.26761         0.014204      0.019928      0.054067
      2.27997     13.29931     11.45864         0.016494     -0.026142      0.035970
      4.62949      9.55012     11.69689        -0.035997     -0.026296      0.062272
      1.28352      2.48415     11.81121        -0.064435     -0.295414     -0.042652
      1.69079      8.32178     12.27531         0.136788      0.038158     -0.151742
      5.59279     14.33160     12.96783         0.067573      0.154245     -0.087695
      2.55263      3.92644     13.63633         0.133889     -0.029525      0.179483
      5.29618      6.74526     13.75528         0.086603     -0.053865     -0.027763
      2.04721     10.46553     13.75987        -0.024443     -0.070096     -0.018679
      5.63831      1.28778     13.89507        -0.087887     -0.014069     -0.304059
      2.51161     13.61305     14.56701         0.066351     -0.004427      0.185139
      6.10589      4.43581     14.70086         0.069775      0.053681     -0.125577
      2.84824      8.15672     14.71424        -0.020619      0.011363     -0.039679
      5.59614     10.97632     14.82869        -0.130536      0.071876     -0.221245
      2.55752      0.56929     15.49451        -0.129917     -0.227631      0.019359
      6.42313      6.55847     16.19926         0.041417     -0.018649     -0.037646
      6.85736     12.45957     16.63269         0.008986      0.112590      0.027760
      3.50068      5.37541     16.81866         0.072884      0.042068     -0.133208
      5.81149      1.65987     17.03107        -0.025112     -0.007416     -0.091178
      2.92382     14.00035     17.17458        -0.005525      0.006209     -0.042921
      5.26231     10.48407     17.40680        -0.006863      0.040751      0.007100
      2.04214      3.24134     17.40890         0.022160     -0.167845     -0.064998
      2.07451      9.26277     17.79736        -0.037459     -0.017867     -0.142340
      5.98161     15.07178     18.67082        -0.039194     -0.077287     -0.026672
      3.02569      4.80484     19.35216        -0.039145     -0.059354     -0.134528
      2.55955     11.28702     19.37840         0.016512      0.200527     -0.065122
      5.92935      2.09972     19.60574        -0.018776     -0.004572      0.032914
      3.40518      8.84497     20.06170        -0.066084      0.139850     -0.009574
      0.13869      1.58236      9.64843        -0.022894      0.016937     -0.048991
      3.50386      2.18745      9.71577        -0.018777      0.028010     -0.034812
      4.98377     13.72389      9.98176        -0.007180     -0.008263      0.007629
      2.42140     10.58234     10.41300         0.006073      0.020108     -0.014437
      3.82242      6.90719     11.44608         0.039458      0.012877     -0.027899
      5.33733      3.61968     12.17177        -0.019863     -0.029556      0.135632
      2.69966      0.17691     12.70259         0.000742     -0.030559     -0.081494
      4.11233     12.11332     13.03358        -0.090075      0.040661     -0.103027
      0.43531     12.46585     13.28680         0.005091      0.024150     -0.090532
      0.63552      2.43546     15.17551        -0.007084     -0.045764      0.086306
      4.03910      2.78862     15.42773         0.079972     -0.061303      0.071389
      5.45001     14.72454     15.75930        -0.027355      0.092882      0.101802
      2.89661     11.30315     16.20037        -0.017805     -0.031688      0.025017
      4.32507      8.01166     17.05793        -0.032653     -0.027111      0.007267
      5.73208      4.30927     18.02278        -0.011673      0.002925      0.023814
      3.24520      1.13772     18.55163         0.012662      0.038356      0.015841
      4.66836     12.73925     18.71318         0.050580     -0.037787      0.047435
      0.96717     13.35445     18.81387         0.021016     -0.056793      0.051116
      6.10172      5.20216      8.90781        -0.214950      0.110718     -0.108090
      1.77823     13.88818      9.93200        -0.006894      0.009096      0.033659
      5.91392      9.97882     10.66354        -0.076805      0.017768     -0.233826
      1.70580      4.08229     12.14427        -0.055810      0.382042      0.007894
      6.08090      0.25477     12.63212        -0.087795     -0.185859     -0.112098
      1.51877      8.88385     13.90019         0.076289      0.149365      0.012419
      6.63109      6.01848     14.56053        -0.313733     -0.140087      0.384836
      2.06892     14.64613     15.82994         0.276973      0.228941      0.116806
      6.48052     10.84175     16.30254         0.119973     -0.176058      0.031888
      2.21617      4.85458     17.80255        -0.072480      0.185690      0.199052
      6.49737      1.01617     18.46193         0.018091      0.007923     -0.084551
      2.03641      9.70706     19.47446        -0.015542     -0.215612      0.140584
      4.90606      8.04371      8.58889         0.018228      0.010351     -0.016467
      0.26819      7.02274     11.47556        -0.063430     -0.016937     -0.029697
      5.12423      8.97902     13.95346         0.037484      0.066422      0.031341
      3.02216      5.92351     14.51333        -0.011441     -0.074147      0.063229
      0.78173      7.85346     16.98140         0.050095      0.019980     -0.019611
      3.16793      6.80756     19.87388        -0.017296     -0.000283     -0.032219
 -----------------------------------------------------------------------------------
    total drift:                               -0.015930      0.041590      0.018109
```

For NH₃ alone:

```
  FREE ENERGIE OF THE ION-ELECTRON SYSTEM (eV)
  ---------------------------------------------------
  free  energy   TOTEN  =       -20.19720939 eV

  energy  without entropy=      -20.19720939  energy(sigma->0) =      -20.19720939
```

So E = −750.3014 − (−729.4370) − (−20.1972) = −0.667 eV, against PET-MAD's −0.688. The largest force on the molecule's atoms is 0.10 eV/Å.

With CO₂:

```
       N       E                     dE             d eps       ncg     rms          rms(c)
DAV:   1    -0.755197331924E+03   -0.75520E+03   -0.11955E+01  1920   0.158E+01    0.303E+00
DAV:   2    -0.755202221530E+03   -0.48896E-02   -0.13169E+00  2340   0.446E+00    0.261E+00
DAV:   3    -0.755193159145E+03    0.90624E-02   -0.10967E-01  2580   0.125E+00    0.179E+00
DAV:   4    -0.755183428311E+03    0.97308E-02   -0.38073E-02  2505   0.114E+00    0.343E-01
DAV:   5    -0.755183787728E+03   -0.35942E-03   -0.19988E-02  2475   0.525E-01    0.410E-01
DAV:   6    -0.755183800505E+03   -0.12777E-04   -0.45779E-03  2100   0.259E-01    0.249E-01
DAV:   7    -0.755183586436E+03    0.21407E-03   -0.77460E-04  2010   0.149E-01    0.128E-01
DAV:   8    -0.755183650708E+03   -0.64272E-04   -0.75842E-04  1950   0.119E-01    0.425E-02
DAV:   9    -0.755183735959E+03   -0.85251E-04   -0.33243E-04  1650   0.704E-02    0.286E-02
DAV:  10    -0.755183783943E+03   -0.47984E-04   -0.71543E-05  1125   0.430E-02
   1 F= -.75518378E+03 E0= -.75518378E+03  d E =-.837906E-18

  FREE ENERGIE OF THE ION-ELECTRON SYSTEM (eV)
  ---------------------------------------------------
  free  energy   TOTEN  =      -755.18378394 eV

  energy  without entropy=     -755.18378394  energy(sigma->0) =     -755.18378394

 dipolmoment           0.000000      0.000000     -0.039100 electrons x Angstroem

 POSITION                                       TOTAL-FORCE (eV/Angst)
 -----------------------------------------------------------------------------------
      0.84500      3.33679     20.61452        -0.021200      0.046636     -0.105658
      4.70131      6.01473      8.32094         0.190783     -0.215666      0.045398
      2.60470     12.85868      8.90769         0.019420     -0.023056     -0.002486
      5.62258      3.60221      9.01209         0.045607     -0.053149      0.105643
      5.05791     10.02519      9.14416         0.108766      0.105974      0.236425
      2.62585     15.38024      9.84305         0.025161      0.037844     -0.000952
      6.05393      5.66003     10.58368         0.030555     -0.009134      0.118137
      6.17203     11.59849     11.01306        -0.024702      0.084257      0.053204
      2.94613      4.40835     11.05220        -0.011432     -0.046105      0.068813
      5.24260      0.88425     11.26761         0.015751      0.017156      0.055680
      2.27997     13.29931     11.45864         0.017838     -0.024811      0.042105
      4.62949      9.55012     11.69689        -0.035194     -0.022940      0.060048
      1.28352      2.48415     11.81121        -0.067554     -0.306699     -0.047158
      1.69079      8.32178     12.27531         0.137174      0.044575     -0.145229
      5.59279     14.33160     12.96783         0.067483      0.156908     -0.093162
      2.55263      3.92644     13.63633         0.127291     -0.053191      0.163772
      5.29618      6.74526     13.75528         0.083392     -0.045108     -0.057666
      2.04721     10.46553     13.75987        -0.022477     -0.058075     -0.011172
      5.63831      1.28778     13.89507        -0.093725     -0.008609     -0.312514
      2.51161     13.61305     14.56701         0.102147      0.004668      0.244717
      6.10589      4.43581     14.70086         0.073545      0.042307     -0.129973
      2.84824      8.15672     14.71424        -0.025594      0.020746     -0.034533
      5.59614     10.97632     14.82869        -0.130435      0.031649     -0.202607
      2.55752      0.56929     15.49451        -0.098607     -0.179920      0.065440
      6.41967      6.56523     16.19214         0.027167     -0.010789      0.046489
      6.87018     12.45148     16.61522         0.023771      0.132259      0.052748
      3.53307      5.33593     16.76498         0.060680      0.014078     -0.092559
      5.83674      1.60192     16.99675        -0.018926      0.004324     -0.032878
      2.91123     14.01066     17.18761        -0.014926     -0.002122     -0.051349
      5.24735     10.49935     17.40901        -0.027590      0.043063      0.038212
      1.96454      3.29540     17.44072        -0.000947     -0.192269     -0.035896
      2.07868      9.25304     17.80684        -0.033067     -0.004369     -0.088273
      5.90300     15.01581     18.62692        -0.034823     -0.088210     -0.023972
      3.06146      4.85235     19.30775        -0.029438     -0.097988     -0.080882
      2.48751     11.29711     19.38974         0.032850      0.164641     -0.058772
      5.64320      2.03636     19.56101         0.005709      0.081167      0.086048
      3.34998      8.87663     20.11490        -0.029221      0.156078     -0.010863
      0.24008      4.31870     20.49025        -0.095070      0.224761     -0.001033
      1.47382      2.37383     20.75576         0.142751     -0.236549      0.041289
      0.13869      1.58236      9.64843        -0.022650      0.019252     -0.047590
      3.50386      2.18745      9.71577        -0.018907      0.032106     -0.034330
      4.98377     13.72389      9.98176        -0.008950     -0.009599      0.009087
      2.42140     10.58234     10.41300         0.007213      0.016704     -0.017813
      3.82242      6.90719     11.44608         0.041611      0.011360     -0.031823
      5.33733      3.61968     12.17177        -0.019514     -0.025774      0.131956
      2.69966      0.17691     12.70259         0.001497     -0.029438     -0.092095
      4.11233     12.11332     13.03358        -0.085767      0.037026     -0.104866
      0.43531     12.46585     13.28680        -0.003249      0.028596     -0.086612
      0.63552      2.43546     15.17551        -0.019629     -0.031189      0.069216
      4.03910      2.78862     15.42773         0.092519     -0.043154      0.056214
      5.45001     14.72454     15.75930        -0.039131      0.034694      0.069237
      2.88054     11.30564     16.20823        -0.015164     -0.036322      0.004069
      4.32593      8.01147     17.05412        -0.029762     -0.029221     -0.009984
      5.71698      4.32571     18.05455         0.005872      0.011719      0.009342
      3.16527      1.19033     18.54140         0.025429      0.020974      0.007936
      4.62513     12.71112     18.75279         0.031781     -0.047975      0.012396
      0.92672     13.33469     18.79356         0.005468     -0.035990      0.041508
      6.10172      5.20216      8.90781        -0.213868      0.113042     -0.106435
      1.77823     13.88818      9.93200        -0.006175      0.009862      0.030279
      5.91392      9.97882     10.66354        -0.079523      0.012447     -0.235015
      1.70580      4.08229     12.14427        -0.049877      0.385279      0.017305
      6.08090      0.25477     12.63212        -0.093824     -0.182644     -0.108971
      1.51877      8.88385     13.90019         0.072834      0.140189      0.003351
      6.63109      6.01848     14.56053        -0.316070     -0.160307      0.307517
      2.06892     14.64613     15.82994         0.165228      0.220042      0.099404
      6.47307     10.83668     16.30666         0.069585     -0.194908     -0.068414
      2.23380      4.91459     17.77626        -0.055491      0.177286      0.163647
      6.38480      0.98529     18.49285         0.065811     -0.037683     -0.044239
      1.98685      9.70761     19.48191        -0.049412     -0.152026      0.083339
      4.90606      8.04371      8.58889         0.017390      0.008414     -0.015885
      0.26819      7.02274     11.47556        -0.068110     -0.021125     -0.027664
      5.12423      8.97902     13.95346         0.037092      0.058562      0.029737
      3.02216      5.92351     14.51333        -0.013496     -0.049737     -0.003574
      0.78033      7.85272     16.97987         0.062614      0.032082     -0.014158
      3.16451      6.84171     19.87438        -0.016287     -0.016874     -0.000654
 -----------------------------------------------------------------------------------
    total drift:                                0.001986      0.033839     -0.019322
```

For CO₂ alone:

```
  FREE ENERGIE OF THE ION-ELECTRON SYSTEM (eV)
  ---------------------------------------------------
  free  energy   TOTEN  =       -25.19075556 eV

  energy  without entropy=      -25.19075556  energy(sigma->0) =      -25.19075556
```

So E = −755.1838 − (−729.4370) − (−25.1908) = −0.556 eV, against PET-MAD's −0.669. The largest force on the molecule's atoms is 0.28 eV/Å.

With H₂O, split:

```
       N       E                     dE             d eps       ncg     rms          rms(c)
DAV:   1    -0.744898997648E+03   -0.74490E+03   -0.11909E+01  1995   0.154E+01    0.298E+00
DAV:   2    -0.744901556810E+03   -0.25592E-02   -0.11703E+00  2385   0.426E+00    0.250E+00
DAV:   3    -0.744893495829E+03    0.80610E-02   -0.97497E-02  2550   0.123E+00    0.167E+00
DAV:   4    -0.744888803193E+03    0.46926E-02   -0.28579E-02  2460   0.817E-01    0.333E-01
DAV:   5    -0.744888977927E+03   -0.17473E-03   -0.10560E-02  2400   0.408E-01    0.334E-01
DAV:   6    -0.744889161970E+03   -0.18404E-03   -0.35430E-03  2250   0.222E-01    0.172E-01
DAV:   7    -0.744889102805E+03    0.59164E-04   -0.47587E-04  1950   0.132E-01
   1 F= -.74488910E+03 E0= -.74488910E+03  d E =-.670865E-21

  FREE ENERGIE OF THE ION-ELECTRON SYSTEM (eV)
  ---------------------------------------------------
  free  energy   TOTEN  =      -744.88910281 eV

  energy  without entropy=     -744.88910281  energy(sigma->0) =     -744.88910281

 dipolmoment           0.000000      0.000000     -0.247055 electrons x Angstroem

 POSITION                                       TOTAL-FORCE (eV/Angst)
 -----------------------------------------------------------------------------------
      5.50625      7.79077     20.09822        -0.064847      0.080644      0.015777
      4.63447      9.95150     18.76913         0.019014     -0.012178      0.055158
      4.70131      6.01473      8.32094         0.178207     -0.208320      0.036366
      2.60470     12.85868      8.90769         0.018669     -0.020450      0.006965
      5.62258      3.60221      9.01209         0.038996     -0.080892      0.102366
      5.05791     10.02519      9.14416         0.110497      0.129138      0.246468
      2.62585     15.38024      9.84305         0.019584      0.014666      0.011526
      6.05393      5.66003     10.58368         0.031614     -0.020723      0.067533
      6.17203     11.59849     11.01306        -0.022804      0.145518      0.089441
      2.94613      4.40835     11.05220         0.003015     -0.067797      0.054298
      5.24260      0.88425     11.26761         0.031161     -0.026413      0.095857
      2.27997     13.29931     11.45864         0.025215     -0.036628      0.094060
      4.62949      9.55012     11.69689        -0.026159      0.020903      0.057142
      1.28352      2.48415     11.81121        -0.074759     -0.391994     -0.063797
      1.69079      8.32178     12.27531         0.144273      0.108112     -0.103224
      5.59279     14.33160     12.96783         0.036699      0.090579     -0.041539
      2.55263      3.92644     13.63633         0.078156     -0.119128      0.107886
      5.29618      6.74526     13.75528        -0.110670      0.006802     -0.352036
      2.04721     10.46553     13.75987        -0.015596      0.093799     -0.050749
      5.63831      1.28778     13.89507        -0.074021     -0.089376     -0.303794
      2.51161     13.61305     14.56701         0.052638      0.017637      0.285852
      6.10589      4.43581     14.70086         0.075589      0.155613     -0.093725
      2.84824      8.15672     14.71424        -0.113139      0.081455      0.055021
      5.59614     10.97632     14.82869        -0.011151      0.106058      0.059739
      2.55752      0.56929     15.49451        -0.162713     -0.370597      0.142228
      6.43474      6.69830     16.12723         0.062681      0.028504      0.099075
      6.85572     12.34390     16.70526        -0.000087      0.110037      0.034447
      3.56410      5.17698     16.71761         0.041845      0.004451     -0.079556
      5.81323      1.51232     17.05331        -0.039421      0.015079     -0.089304
      2.90232     13.99725     17.18494        -0.008846      0.026244     -0.026183
      5.04258     10.51500     17.37270        -0.010689      0.054743     -0.034165
      2.01257      3.20880     17.47820         0.038392     -0.189946      0.040365
      2.23048      9.31501     17.95482        -0.102674     -0.072378     -0.173138
      5.83811     14.99643     18.71958        -0.023316     -0.030064     -0.014914
      2.21845      5.49140     18.91813         0.046929     -0.068145     -0.011716
      2.27878     11.45328     19.47234        -0.014413      0.103674     -0.054733
      5.19241      2.01323     19.58294        -0.122006      0.116649      0.109401
      4.24528      9.67626     19.66283        -0.092263     -0.014201      0.034692
      5.58676      7.00812     19.54908         0.044518     -0.127685     -0.021931
      0.13869      1.58236      9.64843        -0.022871      0.043591     -0.044799
      3.50386      2.18745      9.71577        -0.018999      0.057029     -0.031382
      4.98377     13.72389      9.98176        -0.008270     -0.008367     -0.004299
      2.42140     10.58234     10.41300         0.006624     -0.000822     -0.025470
      3.82242      6.90719     11.44608         0.056521     -0.007123     -0.010374
      5.33733      3.61968     12.17177        -0.014116      0.016482      0.169010
      2.69966      0.17691     12.70259        -0.000109      0.007707     -0.132012
      4.11233     12.11332     13.03358        -0.096959      0.024436     -0.159633
      0.43531     12.46585     13.28680        -0.007030      0.010579     -0.168851
      0.63552      2.43546     15.17551        -0.218010      0.017487      0.165257
      4.03910      2.78862     15.42773         0.386681      0.033179      0.231468
      5.45001     14.72454     15.75930         0.004381      0.047609      0.079939
      2.76634     11.30462     16.17097         0.000231     -0.010252      0.005710
      4.30603      7.65162     17.25766        -0.011013      0.043433      0.004718
      4.75973      4.53482     19.13838        -0.018662      0.037404     -0.008006
      3.00457      1.05313     18.37874         0.038514      0.007128     -0.028067
      4.57120     12.78787     18.78589         0.015531     -0.029732      0.016034
      0.87062     13.46267     18.79423        -0.010759     -0.086500      0.029330
      6.10172      5.20216      8.90781        -0.204601      0.130274     -0.063297
      1.77823     13.88818      9.93200        -0.000043      0.025758     -0.007718
      5.91392      9.97882     10.66354        -0.100565     -0.051825     -0.251505
      1.70580      4.08229     12.14427        -0.055267      0.444299      0.068422
      6.08090      0.25477     12.63212        -0.079366     -0.091649     -0.144012
      1.51877      8.88385     13.90019         0.074000     -0.113062     -0.030573
      6.63109      6.01848     14.56053        -0.076255     -0.007841      0.154651
      2.06892     14.64613     15.82994         0.111194      0.216807     -0.185873
      6.37339     10.77139     16.33902         0.057134     -0.111311     -0.009549
      1.99626      4.87169     17.30032        -0.031070      0.129003      0.069468
      6.18754      1.05661     18.64005         0.151452     -0.129262     -0.086572
      2.46518      9.80562     19.55873         0.112167     -0.038377      0.121281
      4.90606      8.04371      8.58889         0.015151     -0.007428     -0.020592
      0.26819      7.02274     11.47556        -0.093851     -0.044080     -0.005002
      5.12423      8.97902     13.95346        -0.047530     -0.188036      0.045351
      3.02216      5.92351     14.51333         0.145966      0.043685     -0.146204
      0.78113      7.98615     17.03977         0.021023     -0.053091     -0.001051
      0.42632      6.39295     19.36959        -0.089345      0.079474      0.017044
 -----------------------------------------------------------------------------------
    total drift:                                0.047414      0.036416     -0.195217
```

So E = −744.8891 − (−729.4370) − (−15.0644) = −0.388 eV, against PET-MAD's −0.489. The largest force on the molecule's atoms is 0.14 eV/Å.

### Result

| Molecule | PET-MAD (eV) | DFT at that geometry, where checked (eV) | Closest contacts (Å) |
| --- | --- | --- | --- |
| H₂O | −0.91 | −0.87 | H–O 1.60, O–O 2.59 |
| NH₃ | −0.69 | −0.67 | H–O 2.18, N–K 2.83 |
| CO₂ | −0.67 | −0.56 | C–O 2.83, O–K 2.92 |
| H₂O, split | −0.49 | −0.39 | H–O 1.01, O–Ag 2.02 |
| CO | −0.44 |  | C–Ag 1.99, O–Ag 3.12 |

DFT differs from PET-MAD by +0.04, +0.02, +0.11 and +0.10 eV. The largest in size, 0.11 eV, is taken as PET-MAD's error bar for the molecules that were checked.

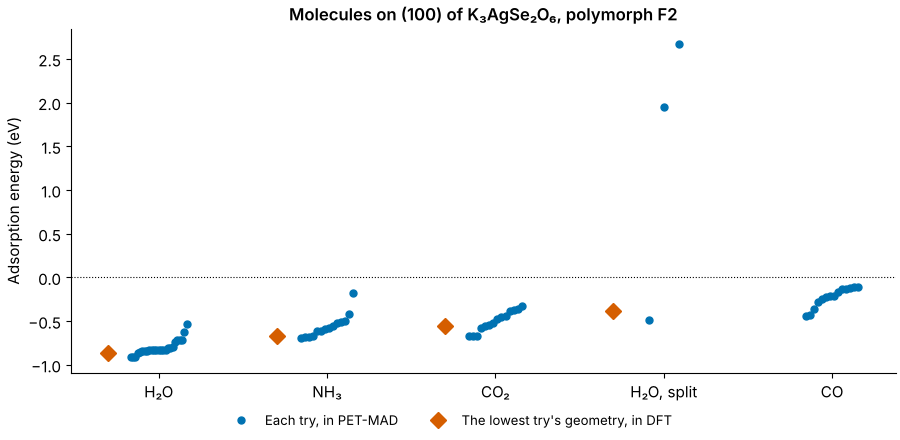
The adsorption energy at the end of each try that counts. Below zero the molecule is bound.

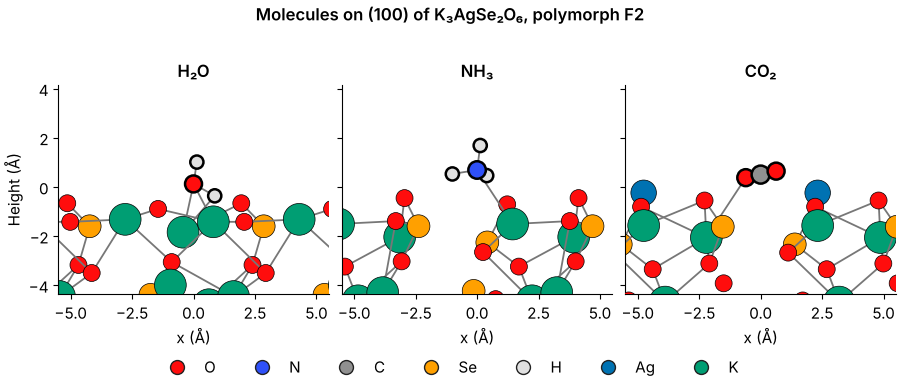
The geometries of the most strongly bound molecules in PET-MAD, seen along y, with a slice of the slab 7.2 Å deep. The molecule's atoms have heavy outlines and are drawn in front, and heights are from the face's outermost atom, which can lie outside the slice.

### Limits

These are static energies at 0 K for one molecule in each cell, with no zero-point energy or entropy. No barrier to splitting was calculated, and a search from random starts can miss the lowest site. Molecules with a spin, such as O₂, were left out, as PET-MAD has none. CO₂ was only started straight, and its lowest try stayed nearly so. Bent and bonded to the face, it might bind far more strongly. Under H₂O, split, an atom of the face moves 2.8 Å.

